# Simulated properties of SrVPo3, polymorph S40

The nominal charges in SrVPo3 are Sr +2, V +4 and Po -2. A structure search gave the polymorphs and their orderings their names. “The learned potential” is the interatomic potential of that search. PET-MAD and PET-OMat are open learned potentials, and are named wherever they're used. Our DFT code, like VASP, is a plane-wave DFT code. These logs supplement a report on the compound, whose other calculations supply the inputs that aren't derived here.

S40, an ordered state, as partly relaxed in r²SCAN+rVV10 with no U, in fractional coordinates:
P1; a 9.511, b 14.303, c 15.182, α 90.7, β 90.3, γ 108.2
Sr 0.819 0.895 0.811
Sr 0.327 0.901 0.792
Sr 0.659 0.068 0.178
Sr 0.488 0.736 0.170
Sr 0.503 0.227 0.801
Sr 0.979 0.224 0.806
Sr 0.334 0.401 0.173
Sr 0.158 0.064 0.175
Sr 0.154 0.563 0.816
Sr 0.649 0.558 0.815
Sr 0.995 0.738 0.173
Sr 0.818 0.397 0.175
V 0.032 0.888 0.570
V 0.876 0.056 0.577
V 0.252 0.769 0.390
V 0.552 0.325 0.410
V 0.737 0.389 0.568
V 0.405 0.408 0.577
V 0.956 0.187 0.410
V 0.216 0.581 0.422
V 0.412 0.716 0.572
V 0.125 0.699 0.553
V 0.627 0.516 0.413
V 0.835 0.914 0.414
Po 0.074 0.898 0.984
Po 0.240 0.737 0.991
Po 0.680 0.055 0.430
Po 0.523 0.698 0.404
Po 0.482 0.232 0.569
Po 0.333 0.887 0.543
Po 0.481 0.724 0.754
Po 0.667 0.060 0.723
Po 0.327 0.902 0.251
Po 0.821 0.899 0.232
Po 0.408 0.063 0.988
Po 0.570 0.899 0.985
Po 0.740 0.231 0.991
Po 0.903 0.061 0.994
Po 0.311 0.402 0.402
Po 0.105 0.052 0.444
Po 0.202 0.531 0.598
Po 0.961 0.268 0.574
Po 0.119 0.054 0.709
Po 0.319 0.386 0.753
Po 0.999 0.235 0.237
Po 0.488 0.229 0.247
Po 0.072 0.398 0.996
Po 0.238 0.225 0.985
Po 0.408 0.562 0.991
Po 0.572 0.392 0.990
Po 0.953 0.743 0.420
Po 0.859 0.430 0.404
Po 0.732 0.856 0.583
Po 0.660 0.564 0.590
Po 0.823 0.400 0.748
Po 0.002 0.734 0.713
Po 0.664 0.569 0.233
Po 0.165 0.579 0.241
Po 0.741 0.731 0.992
Po 0.905 0.567 0.991
Sr has 8 or 9 Po at 3.34–3.94 Å; V has 4 to 6 Po at 2.71–3.14 Å; V–V contacts of 2.60–2.90 Å; Po–Po contacts of 3.18–3.21 Å.
By those neighbours, the Sr polyhedra share corners, edges and faces with one another and form sheets; the V polyhedra share corners, edges and faces with one another and form sheets. All the bonds between cations and anions together form a three-dimensional network.

A calculation below may use another cell or other axes, or relax the structure again.

## Magnetism of SrVPo3, polymorph S40

These runs look for the magnetic ground state. They fix a Hubbard U, try several fillings of the open shells, and go on to compare spin orders where there are any to compare.

Starting structure, polymorph S40, from a relaxation in r²SCAN+rVV10 that didn't meet its tolerances
atoms  volume (Å³ an atom)
60     32.687

Our DFT code, linear response in r²SCAN+U, polymorph S40, in a first state, with U in = V 4.0 eV, cell repeated 1×1×1
Crystal: 60 atoms, lattice volume = 1961.200 Å³
V (atom 0 and its equivalents): n₀ = 3.6972, χ₀ = -0.2980 eV⁻¹, χ = -0.1350 eV⁻¹, U = 4.055 eV
V (atom 1 and its equivalents): n₀ = 3.7211, χ₀ = -0.3282 eV⁻¹, χ = -0.1379 eV⁻¹, U = 4.212 eV
V (atom 2 and its equivalents): n₀ = 3.6889, χ₀ = -0.3329 eV⁻¹, χ = -0.1455 eV⁻¹, U = 3.889 eV
V (atom 3 and its equivalents): n₀ = 3.5577, χ₀ = -0.3235 eV⁻¹, χ = -0.1422 eV⁻¹, U = 3.959 eV
V (atom 4 and its equivalents): n₀ = 3.6421, χ₀ = -0.3846 eV⁻¹, χ = -0.1472 eV⁻¹, U = 4.201 eV
V (atom 5 and its equivalents): n₀ = 3.6379, χ₀ = -0.3683 eV⁻¹, χ = -0.1450 eV⁻¹, U = 4.184 eV
V (atom 6 and its equivalents): n₀ = 3.6041, χ₀ = -0.3538 eV⁻¹, χ = -0.1454 eV⁻¹, U = 4.051 eV
V (atom 7 and its equivalents): n₀ = 3.6801, χ₀ = -0.3160 eV⁻¹, χ = -0.1429 eV⁻¹, U = 3.856 eV
(the other sites' lines are left out, though they count in each element's mean)

Our DFT code, linear response in r²SCAN+U, polymorph S40, in the lowest state of the search below, with U in = V 4.03 eV, cell repeated 1×1×1
Crystal: 60 atoms, lattice volume = 1961.200 Å³
V (atom 0 and its equivalents): n₀ = 3.6837, χ₀ = -0.2855 eV⁻¹, χ = -0.1327 eV⁻¹, U = 4.038 eV
V (atom 1 and its equivalents): n₀ = 3.7164, χ₀ = -0.3210 eV⁻¹, χ = -0.1368 eV⁻¹, U = 4.202 eV
V (atom 2 and its equivalents): n₀ = 3.7211, χ₀ = -0.2983 eV⁻¹, χ = -0.1397 eV⁻¹, U = 3.839 eV
V (atom 3 and its equivalents): n₀ = 3.5550, χ₀ = -0.3250 eV⁻¹, χ = -0.1427 eV⁻¹, U = 3.951 eV
V (atom 4 and its equivalents): n₀ = 3.6373, χ₀ = -0.3806 eV⁻¹, χ = -0.1467 eV⁻¹, U = 4.197 eV
V (atom 5 and its equivalents): n₀ = 3.6427, χ₀ = -0.3701 eV⁻¹, χ = -0.1450 eV⁻¹, U = 4.196 eV
V (atom 6 and its equivalents): n₀ = 3.5533, χ₀ = -0.3623 eV⁻¹, χ = -0.1484 eV⁻¹, U = 3.980 eV
V (atom 7 and its equivalents): n₀ = 3.7341, χ₀ = -0.3103 eV⁻¹, χ = -0.1436 eV⁻¹, U = 3.776 eV
(the other sites' lines are left out, though they count in each element's mean)



Occupation-matrix control in r²SCAN+U, polymorph S40, V with 1 electrons: 5 of 5 starts converged (the shell has 5 high-spin fillings), and the lowest 5 are listed
start            above lowest (eV an ion)  gap (eV)  moments (μB)
↑ xz, ↓ none     0.0000                    0.03      V |m| 2.48 to 2.74 Po |m| 0.00 to 0.23
↑ yz, ↓ none     0.0000                    0.02      V |m| 2.48 to 2.74 Po |m| 0.00 to 0.23
↑ z2, ↓ none     0.0011                    0.04      V |m| 2.48 to 2.73 Po |m| 0.00 to 0.30
↑ xy, ↓ none     0.0069                    0.00      V |m| 2.50 to 2.69 Po |m| 0.01 to 0.25
↑ x2-y2, ↓ none  0.0368                    0.03      V |m| 2.51 to 2.70 Po |m| 0.00 to 0.29

The routes to the ground state at that U, polymorph S40. Each is named for its start, which the run is free to leave. The fillings tried have the nominal charge's count of electrons, or one within an electron of it. Where none of them beat the state that the search began with, an element's lowest filling is that state's
route                          E (eV)         gap (eV)  moments (μB)
lowest of all                  -686256.02183  0.0       V |m| 2.45 to 2.76 Po |m| 0.00 to 0.13
each element's lowest filling  -686255.25954  0.025     V |m| 2.48 to 2.74 Po |m| 0.01 to 0.23
Our code's search              -686256.02183  0.0       V |m| 2.45 to 2.76 Po |m| 0.00 to 0.13
U-ramping                      not converged            none

Unlike fillings after relaxation of the cell and atoms in r²SCAN+U+D4, polymorph S40. The spin orders are calculated on filling 2
state                      atoms  volume (Å³ an atom)  space group  E (eV)         gap (eV)  moments (μB)
filling 1 (stopped short)  60     32.687               P1           -686278.97667  0.0       V |m| 2.49 to 2.78 Po |m| 0.00 to 0.22
filling 2 (stopped short)  60     34.327               P1           -686282.81621  0.023     V |m| 2.55 to 2.82 Po |m| 0.01 to 0.30

The primitive cell to which the supercells and wavevectors below refer, and its spins, polymorph S40
a =   9.6472  -0.0041   0.0007  (Å; length 9.647)
b =  -4.5478  13.7768  -0.0143  (Å; length 14.508)
c =  -0.0716  -0.2466  15.4990  (Å; length 15.501)
element  fractional position   moment (μB)
V        0.0380 0.8882 0.5756  +2.76
V        0.8790 0.0623 0.5800  +2.76
V        0.2581 0.7728 0.3809  +2.75
V        0.5485 0.3158 0.4054  +2.62
V        0.7504 0.3894 0.5744  +2.68
V        0.3940 0.4067 0.5801  +2.68
V        0.9584 0.1908 0.4078  +2.66
V        0.2129 0.5716 0.4181  +2.82
V        0.4316 0.7169 0.5775  +2.71
V        0.1127 0.6978 0.5582  +2.71
V        0.6313 0.5303 0.4095  +2.76
V        0.8269 0.9105 0.4097  +2.55

Collinear spin orders in r²SCAN+U, polymorph S40: the lowest 14 of 38, each against parallel spins in its own supercell (rows of the matrix on the primitive cell)
supercell    spins         above parallel (meV a primitive cell)  gap (eV)
100/010/001  uduuuddduddd  -351.008                               0.00
100/010/001  udddduduudud  -346.156                               0.00
100/010/001  uduuduududdu  -332.730                               0.00
100/010/001  udduuuduuddd  -315.419                               0.00
100/010/001  udduudduuddd  -309.625                               0.00
100/010/001  uddduuduudud  -304.486                               0.00
100/010/001  uuudddudduuu  -297.982                               0.00
100/010/001  ududduududud  -290.634                               0.00
100/010/001  uuuudddduddd  -269.798                               0.00
100/010/001  uuuuuuududdu  -257.767                               0.00
100/010/001  uuuuduuududu  -230.037                               0.00
100/010/001  ududddduudud  -226.045                               0.00
100/010/001  uuuduuududuu  -224.830                               0.00
100/010/001  udduududdudu  -218.517                               0.00

The order that is called the lowest from here on, polymorph S40
uduuuddduddd in 100/010/001

Heisenberg fit, E = −Σ J s·s′ over pairs of unit spins within 13.25 Å, polymorph S40: 38 orders, rms energy 194.730 meV, rms miss of an order that is left out 73.633 meV
pair  distance (Å)  pairs a cell  J (meV)         error (meV)
V–V   2.88–3.07     4             -43.006         4.192
V–V   3.14–3.23     4             0.704           4.583
V–V   3.34–3.53     6             -1.544          3.758
V–V   3.61–3.69     3             -3.636          5.949
V–V   3.86–3.86     1             19.634          10.928
V–V   4.22–4.40     4             11.598          5.115
V–V   4.58–4.77     4             -0.605          4.176
V–V   4.84–4.84     1             not determined
V–V   5.04–5.24     7             3.208           2.738
V–V   5.27–5.45     6             2.533           2.835
V–V   5.49–5.64     3             not determined
V–V   5.70–5.87     4             not determined
V–V   5.98–6.13     3             not determined
V–V   6.21–6.40     4             not determined
V–V   6.42–6.42     1             not determined
V–V   6.62–6.81     7             not determined
V–V   6.82–6.96     7             not determined
V–V   7.02–7.19     5             not determined
V–V   7.22–7.37     2             not determined
V–V   7.49–7.68     10            not determined
V–V   7.69–7.84     9             not determined
V–V   7.91–8.04     7             not determined
V–V   8.12–8.30     8             not determined
V–V   8.33–8.52     7             not determined
V–V   8.54–8.70     6             not determined
V–V   8.79–8.98     6             not determined
V–V   9.00–9.19     8             not determined
V–V   9.21–9.35     6             not determined
V–V   9.45–9.60     4             not determined
V–V   9.65–9.78     18            not determined
V–V   9.86–10.03    7             not determined
V–V   10.13–10.32   5             not determined
V–V   10.35–10.52   7             not determined
V–V   10.59–10.76   3             not determined
V–V   10.84–10.91   2             not determined
V–V   11.08–11.19   7             not determined
V–V   11.31–11.51   8             not determined
V–V   11.52–11.68   14            not determined
V–V   11.74–11.94   9             not determined
V–V   11.95–12.13   8             not determined
V–V   12.21–12.41   9             not determined
V–V   12.47–12.64   9             not determined
V–V   12.67–12.82   11            not determined
V–V   12.87–13.07   10            not determined
V–V   13.11–13.21   13            not determined

Classical Monte Carlo on the fitted couplings, without anisotropy, polymorph S40. Those that aren't determined keep the damped fit's own values. The order parameter m is the root of the spins' share in their strongest wavevector, and the other columns are the largest cell's. χ is from the net moment's mean square with nothing subtracted, so in a cell with a net moment it grows with the cell
T (K)  m, 192 spins  m, 1152 spins  m, 4320 spins  C (k_B a spin)  χ (μB/T a spin)  net moment / saturation  wavevector
2      0.907         0.597          0.673          1.09            0.0387           0.003                    0.2 0.5 0.5
8.52   0.708         0.443          0.384          1.09            0.0424           0.007                    0.2 0.5 0
10.5   0.631         0.386          0.275          1.25            0.0431           0.007                    0.2 0.5 0.167
14     0.546         0.277          0.161          1.10            0.0415           0.008                    0.3 0.5 0.833

Peaks in that Monte Carlo, polymorph S40
spins  peak of m's variance (K)  maximum of smoothed C (K)  its height (k_B a spin)
192    11.13                     7.94                       1.26
1152   6.39                      11.3                       1.26
4320   6.45                      11.3                       1.24
peak of m's variance for 8 sets of couplings drawn from the fit's errors, each cooled through half as many temperatures, 192 spins (K): 12.01, 26.67, 25.21, 19.43, 11.35, 30.68, 19.24, 13.0
their standard deviation (K): 7.3
m at the lowest temperature (2 K), from the smallest cell to the largest: 0.907, 0.597, 0.673
the largest cell's strongest wavevector at the 2 temperatures below the peak: 0.2 0.5 0.5 at 2
its highest m there: 0.673, too low to establish an order with one wavevector

The lowest order after its own relaxation in r²SCAN+U+D4, polymorph S40
state                         atoms  volume (Å³ an atom)  space group  E (eV)         gap (eV)  moments (μB)
lowest order (stopped short)  60     34.332               P1           -686286.46419  0.0       V |m| 2.62 to 2.84 Po |m| 0.00 to 0.12



Our DFT code, the lowest of the runs with spin–orbit coupling, polymorph S40. Fully relativistic potentials give this energy a zero of its own.
r²SCAN+U gives a shell that isn't half full too little orbital moment, in an f shell by several times, so its orbital and total moments here are unreliable
Magnetization: |M| = 6.3603 μB,  M = (-1.0393, -1.0102, -6.1929) μB
E sigma→0 (E₀):  -683982.904706 eV
--- Hubbard shell moments (per corrected site; Tr N in electrons; μ in μ_B) ---
  shell 0 (V): Tr N=3.5651  μ_S=(+0.5119, +0.4477, +2.9395)  μ_L=(+0.0089, +0.0204, +0.0055)  μ=(+0.5208, +0.4681, +2.9450)
  shell 1 (V): Tr N=3.5488  μ_S=(-0.5182, -0.4494, -2.9869)  μ_L=(+0.0066, +0.0024, -0.0181)  μ=(-0.5116, -0.4469, -3.0050)
  shell 2 (V): Tr N=3.5679  μ_S=(+0.5178, +0.4455, +2.9644)  μ_L=(+0.0007, +0.0014, +0.0115)  μ=(+0.5185, +0.4469, +2.9759)
  shell 3 (V): Tr N=3.4921  μ_S=(+0.5195, +0.4556, +3.0081)  μ_L=(+0.0087, -0.0001, -0.0033)  μ=(+0.5282, +0.4555, +3.0048)
  shell 4 (V): Tr N=3.5694  μ_S=(+0.5209, +0.4535, +2.9897)  μ_L=(+0.0228, -0.0050, -0.0043)  μ=(+0.5436, +0.4485, +2.9854)
  (the other shells' lines are left out)

On the structure relaxed in HSE06+D4, polymorph S40 (60 atoms, P1, 32.289 Å³ an atom). The gaps are between the points of a coarse k-mesh, and so are upper limits
method and order          E (eV)         gap (eV)  net moment (μB)  moments (μB)
HSE06+D4, lowest order    -685828.16623  0.0       -4.0             V |m| 2.12 to 2.68
HSE06+D4, parallel spins  -685827.99641  0.0       31.0             V |m| 2.18 to 2.68 Po |m| 0.00 to 0.20

The lowest order's own cell after that relaxation, and its moments over 0.3 μB, polymorph S40
a =   9.4124   0.0494  -0.0568  (Å; length 9.413)
b =  -4.3603  13.2654   0.3077  (Å; length 13.967)
c =  -0.1696   0.1052  15.4926  (Å; length 15.494)
element  fractional position   moment (μB)
V        0.0716 0.9149 0.6092  +2.48
V        0.8881 0.0654 0.5790  -2.60
V        0.2470 0.7198 0.3976  +2.56
V        0.5397 0.2209 0.4081  +2.67
V        0.8303 0.4154 0.5746  +2.66
V        0.3351 0.4156 0.5810  -2.68
V        0.9400 0.1822 0.4128  -2.22
V        0.1098 0.4146 0.3962  -2.64
V        0.4442 0.7069 0.5707  +2.51
V        0.9694 0.7065 0.5676  -2.56
V        0.6747 0.5578 0.4014  -2.12
V        0.8244 0.8992 0.4020  -2.18

### Limits

An order is the lowest only among the collinear ones that were tried, and on the one state of the open shells that they started from. Any temperature is for classical spins with fitted couplings. For an open f shell that isn't half filled, those leave out the shell's large anisotropy, and the temperature is no prediction.

## The Hubbard U of SrVPo3, polymorph S40

Semilocal functionals spread the electrons of a partly filled d or f shell too far, because each electron partly repels itself. DFT+U adds a penalty on fractional occupations of that shell, and its strength U has to come from somewhere. Here it is calculated in two ways, in VASP 6.6.1 with r²SCAN.

The structure is polymorph S40. These are its lattice vectors in Å, and its atoms with their fractional coordinates:

```
   9.5106    0.0000    0.0000
  -4.4776   13.5840    0.0000
  -0.0717   -0.2278   15.1805
1 V 0.0321 0.8875 0.5704
2 V 0.8762 0.0560 0.5773
3 V 0.2515 0.7686 0.3897
4 V 0.5518 0.3255 0.4100
5 V 0.7371 0.3889 0.5685
6 V 0.4046 0.4082 0.5772
7 V 0.9560 0.1871 0.4105
8 V 0.2155 0.5810 0.4222
9 V 0.4119 0.7165 0.5717
10 V 0.1254 0.6988 0.5535
11 V 0.6271 0.5163 0.4131
12 V 0.8352 0.9138 0.4144
13 Sr 0.8188 0.8949 0.8109
14 Sr 0.3270 0.9011 0.7917
15 Sr 0.6593 0.0677 0.1782
16 Sr 0.4882 0.7357 0.1699
17 Sr 0.5027 0.2269 0.8006
18 Sr 0.9790 0.2242 0.8063
19 Sr 0.3339 0.4011 0.1732
20 Sr 0.1580 0.0639 0.1751
21 Sr 0.1545 0.5632 0.8156
22 Sr 0.6489 0.5580 0.8151
23 Sr 0.9955 0.7380 0.1731
24 Sr 0.8177 0.3968 0.1751
25 Po 0.0740 0.8980 0.9841
26 Po 0.2398 0.7368 0.9909
27 Po 0.6799 0.0546 0.4297
28 Po 0.5231 0.6985 0.4038
29 Po 0.4823 0.2315 0.5694
30 Po 0.3334 0.8866 0.5428
31 Po 0.4810 0.7242 0.7544
32 Po 0.6674 0.0596 0.7229
33 Po 0.3268 0.9018 0.2507
34 Po 0.8211 0.8990 0.2325
35 Po 0.4080 0.0633 0.9878
36 Po 0.5695 0.8989 0.9854
37 Po 0.7397 0.2312 0.9908
38 Po 0.9031 0.0615 0.9935
39 Po 0.3114 0.4021 0.4024
40 Po 0.1053 0.0516 0.4440
41 Po 0.2017 0.5310 0.5977
42 Po 0.9614 0.2682 0.5736
43 Po 0.1193 0.0539 0.7094
44 Po 0.3192 0.3861 0.7533
45 Po 0.9987 0.2349 0.2367
46 Po 0.4883 0.2290 0.2474
47 Po 0.0720 0.3980 0.9957
48 Po 0.2378 0.2247 0.9849
49 Po 0.4079 0.5621 0.9915
50 Po 0.5719 0.3916 0.9903
51 Po 0.9526 0.7435 0.4198
52 Po 0.8590 0.4300 0.4035
53 Po 0.7321 0.8561 0.5834
54 Po 0.6597 0.5644 0.5901
55 Po 0.8229 0.3999 0.7478
56 Po 0.0017 0.7341 0.7134
57 Po 0.6636 0.5689 0.2331
58 Po 0.1647 0.5792 0.2406
59 Po 0.7406 0.7310 0.9924
60 Po 0.9050 0.5666 0.9915
```

### The U that matches a hybrid functional

A hybrid functional removes part of the same self-interaction error as a U does, with no parameter for each element. So one way to fix U is to ask at which value r²SCAN+U leaves the same moment on the open shell as HSE06 does. That moment measures how far the shell's electrons are shared with its neighbours. All these runs have the cell of 60 atoms, a 1×1×1 k-mesh and a cutoff of 500 eV, so that they can be compared directly. The U has Dudarev's form, in which it stands for U − J. Every run starts from the orbitals at U = 4 eV, directly or through its neighbours in U, and is restarted if it doesn't settle, sometimes from free atoms. The inputs shown are excerpts, and the cycles shown are the last start's last. HSE06 has PRECFOCK = Fast. In the tables of moments, ion 1 is V, ion 2 is V, ion 3 is V, ion 4 is V, ion 5 is V, ion 6 is V, ion 7 is V, ion 8 is V, ion 9 is V, ion 10 is V, ion 11 is V, ion 12 is V.

#### r²SCAN+U at U = 0 eV

```
DAV:  18    -0.260864293043E+04   -0.67849E-03   -0.35847E-03  2055   0.156E-01    0.848E-02
DAV:  19    -0.260864312623E+04   -0.19580E-03   -0.19754E-03  1830   0.145E-01
   1 F= -.26086431E+04 E0= -.26086281E+04  d E =-.299621E-01  mag=    16.0009

 magnetization (x)
# of ion       s       p       d       f       tot
    1        0.014   0.015   2.056   0.000   2.084
    2        0.013   0.014   1.941  -0.000   1.968
    3        0.016   0.015   1.931   0.000   1.962
    4       -0.013  -0.011  -1.847   0.000  -1.872
    5        0.013   0.010   1.771  -0.000   1.793
    6        0.013   0.011   1.902  -0.000   1.926
    7        0.017   0.009   1.961  -0.000   1.988
    8        0.017   0.018   2.021   0.000   2.056
    9        0.014   0.010   1.872  -0.000   1.895
   10       -0.015  -0.013  -1.766   0.000  -1.793
   11        0.015   0.008   1.799  -0.000   1.822
   12        0.015   0.013   1.899   0.000   1.928
```

| Spin | Highest filled level (eV) | Lowest empty level (eV) |
| --- | --- | --- |
| 1 | 3.2841 | 3.4755 |
| 2 | 3.1433 | 3.7034 |

The gap is 3.4755 − (3.2841) = 0.1914 eV.

#### r²SCAN+U at U = 2 eV

```
DAV:  16    -0.259344840107E+04   -0.64438E-03   -0.21778E-03  1980   0.140E-01    0.847E-02
DAV:  17    -0.259344885718E+04   -0.45611E-03   -0.17331E-03  1830   0.146E-01
   1 F= -.25934489E+04 E0= -.25934059E+04  d E =-.858761E-01  mag=    17.0172

 magnetization (x)
# of ion       s       p       d       f       tot
    1        0.014   0.014   2.207   0.000   2.236
    2        0.014   0.015   2.094  -0.000   2.122
    3        0.017   0.016   2.087   0.000   2.121
    4       -0.015  -0.013  -2.079   0.000  -2.107
    5        0.014   0.010   1.919  -0.000   1.943
    6        0.015   0.011   2.048   0.000   2.074
    7        0.018   0.009   2.024  -0.000   2.051
    8        0.018   0.019   2.198   0.000   2.234
    9        0.015   0.011   2.040  -0.000   2.066
   10       -0.018  -0.016  -1.978   0.000  -2.011
   11        0.017   0.011   2.069  -0.000   2.096
   12        0.016   0.013   2.077   0.000   2.106
```

| Spin | Highest filled level (eV) | Lowest empty level (eV) |
| --- | --- | --- |
| 1 | 3.1675 | 3.5237 |
| 2 | 3.1882 | 3.8097 |

The gap is 3.5237 − (3.1882) = 0.3355 eV.

#### r²SCAN+U at U = 4 eV

```
ENCUT = 500
LASPH = True
LMAXMIX = 6
EDIFF = 0.0006000000000000001
ISMEAR = 0
SIGMA = 0.1
ISPIN = 2
LDAU = True
LDAUTYPE = 2
LDAUL = 2 -1 -1
LDAUU = 4 0 0
LDAUJ = 0 0 0
METAGGA = R2SCAN
ISTART = 0
ICHARG = 2
```

```
DAV:  39    -0.258054717072E+04   -0.10065E-02   -0.41685E-03  2100   0.190E-01    0.558E-02
DAV:  40    -0.258054759228E+04   -0.42156E-03   -0.23344E-03  1965   0.196E-01
   1 F= -.25805476E+04 E0= -.25804945E+04  d E =-.106255E+00  mag=    18.1855

 magnetization (x)
# of ion       s       p       d       f       tot
    1        0.014   0.013   2.336   0.000   2.363
    2        0.014   0.015   2.306   0.000   2.334
    3        0.018   0.018   2.211   0.000   2.247
    4       -0.017  -0.014  -2.215   0.000  -2.246
    5        0.015   0.011   2.066  -0.000   2.092
    6        0.016   0.012   2.156   0.000   2.183
    7        0.018   0.010   2.115   0.000   2.144
    8        0.018   0.018   2.323   0.000   2.360
    9        0.016   0.012   2.202  -0.000   2.230
   10       -0.020  -0.018  -2.129   0.000  -2.166
   11        0.017   0.013   2.227  -0.000   2.257
   12        0.016   0.013   2.139   0.000   2.168
```

| Spin | Highest filled level (eV) | Lowest empty level (eV) |
| --- | --- | --- |
| 1 | 3.1246 | 3.4922 |
| 2 | 3.0481 | 3.2737 |

The gap is 3.2737 − (3.1246) = 0.1491 eV.

#### r²SCAN+U at U = 6 eV

```
DAV:  15    -0.256979012975E+04   -0.85081E-03   -0.33343E-03  2115   0.172E-01    0.691E-02
DAV:  16    -0.256979069941E+04   -0.56966E-03   -0.15297E-03  1815   0.161E-01
   1 F= -.25697907E+04 E0= -.25697397E+04  d E =-.102055E+00  mag=    18.4486

 magnetization (x)
# of ion       s       p       d       f       tot
    1        0.014   0.014   2.410   0.000   2.438
    2        0.014   0.014   2.399   0.000   2.427
    3        0.018   0.019   2.304   0.000   2.341
    4       -0.017  -0.015  -2.313   0.000  -2.345
    5        0.016   0.013   2.198   0.000   2.227
    6        0.016   0.012   2.276   0.000   2.304
    7        0.019   0.011   2.236   0.000   2.265
    8        0.017   0.017   2.394   0.000   2.428
    9        0.016   0.012   2.314  -0.000   2.342
   10       -0.021  -0.020  -2.238   0.000  -2.278
   11        0.017   0.013   2.326  -0.000   2.356
   12        0.016   0.012   2.248   0.000   2.276
```

| Spin | Highest filled level (eV) | Lowest empty level (eV) |
| --- | --- | --- |
| 1 | 3.1097 | 3.4359 |
| 2 | 3.0440 | 3.3152 |

The gap is 3.3152 − (3.1097) = 0.2055 eV.

#### r²SCAN+U at U = 8 eV

```
DAV:  17    -0.256062881841E+04   -0.12503E-02   -0.68176E-03  2010   0.220E-01    0.655E-02
DAV:  18    -0.256062927356E+04   -0.45515E-03   -0.20931E-03  1905   0.138E-01
   1 F= -.25606293E+04 E0= -.25605806E+04  d E =-.972800E-01  mag=    18.5765

 magnetization (x)
# of ion       s       p       d       f       tot
    1        0.014   0.014   2.459   0.000   2.487
    2        0.014   0.014   2.454   0.000   2.481
    3        0.018   0.019   2.375   0.000   2.412
    4       -0.018  -0.016  -2.384  -0.000  -2.418
    5        0.017   0.013   2.300   0.000   2.330
    6        0.016   0.012   2.372   0.000   2.401
    7        0.019   0.011   2.332   0.000   2.362
    8        0.017   0.016   2.444   0.000   2.477
    9        0.016   0.011   2.387  -0.000   2.415
   10       -0.021  -0.021  -2.320   0.000  -2.362
   11        0.017   0.013   2.398  -0.000   2.428
   12        0.016   0.011   2.341   0.000   2.369
```

| Spin | Highest filled level (eV) | Lowest empty level (eV) |
| --- | --- | --- |
| 1 | 3.1309 | 3.3905 |
| 2 | 3.0769 | 3.3379 |

The gap is 3.3379 − (3.1309) = 0.2070 eV.

#### r²SCAN+U at U = 10 eV

```
DAV:  14    -0.255263846793E+04   -0.12341E-02   -0.73366E-03  2085   0.196E-01    0.631E-02
DAV:  15    -0.255263834387E+04    0.12406E-03   -0.10220E-03  1695   0.153E-01
   1 F= -.25526383E+04 E0= -.25525927E+04  d E =-.911899E-01  mag=    18.6383

 magnetization (x)
# of ion       s       p       d       f       tot
    1        0.014   0.014   2.497   0.000   2.524
    2        0.014   0.013   2.494   0.000   2.521
    3        0.018   0.019   2.431   0.000   2.468
    4       -0.018  -0.016  -2.439  -0.000  -2.473
    5        0.017   0.014   2.377   0.000   2.408
    6        0.016   0.012   2.439   0.000   2.467
    7        0.018   0.011   2.403   0.000   2.432
    8        0.017   0.015   2.483   0.000   2.515
    9        0.016   0.011   2.440  -0.000   2.468
   10       -0.022  -0.022  -2.384  -0.000  -2.428
   11        0.017   0.012   2.451  -0.000   2.481
   12        0.016   0.011   2.412   0.000   2.439
```

| Spin | Highest filled level (eV) | Lowest empty level (eV) |
| --- | --- | --- |
| 1 | 3.1600 | 3.3534 |
| 2 | 3.1041 | 3.3535 |

The gap is 3.3534 − (3.1600) = 0.1934 eV.

#### HSE06

```
ENCUT = 500
LASPH = True
LMAXMIX = 6
EDIFF = 0.0006000000000000001
ISMEAR = 0
SIGMA = 0.1
ISPIN = 2
GGA = PE
LHFCALC = True
HFSCREEN = 0.20787
PRECFOCK = Fast
ISTART = 1
ICHARG = 0
```

```
DAV:  20    -0.413134195521E+03   -0.68189E-03   -0.24970E-03  1840   0.148E-01    0.357E-01
DAV:  21    -0.413134769146E+03   -0.57363E-03   -0.10854E-03  1648   0.155E-01
   1 F= -.41313477E+03 E0= -.41311059E+03  d E =-.483536E-01  mag=    17.5411

 magnetization (x)
# of ion       s       p       d       f       tot
    1        0.010   0.013   2.202   0.000   2.225
    2        0.010   0.013   2.063  -0.000   2.087
    3        0.013   0.016   2.066   0.000   2.095
    4       -0.011  -0.010  -2.050   0.000  -2.071
    5        0.010   0.007   1.887  -0.000   1.904
    6        0.011   0.009   2.015   0.000   2.035
    7        0.014   0.007   1.992   0.000   2.013
    8        0.014   0.018   2.210   0.000   2.243
    9        0.011   0.009   2.026  -0.000   2.047
   10       -0.014  -0.012  -1.940   0.000  -1.965
   11        0.013   0.010   2.066  -0.000   2.088
   12        0.012   0.012   2.034   0.000   2.057
```

| Spin | Highest filled level (eV) | Lowest empty level (eV) |
| --- | --- | --- |
| 1 | 2.9912 | 3.5923 |
| 2 | 2.8830 | 3.0970 |

The gap is 3.0970 − (2.9912) = 0.1058 eV.

#### Matching

HSE06's gap is 0.1058 eV, and the scan's gaps run from 0.1491 to 0.3355 eV. No two neighbouring runs with a gap and HSE06's spin state lie on either side of it, so the gap fixes no U.

V's mean moment is 2.0459 μB in HSE06, and 1.8972 and 2.0683 at U = 0 and 2 eV. So U = 0 + 2 × (2.0459 − 1.8972) / (2.0683 − 1.8972) = 1.74 eV. Atom by atom the same working gives 1.93, 1.59, 1.73, 1.75, 1.57, 1.55, 0.98, 2.19, 1.83, 1.64, 1.98, 1.52, and those that match have a standard deviation of 0.29 eV. The moment changes by 0.0856 μB per eV there, so its last printed digit is worth 0.01 eV. In quadrature these give ± 0.29 eV (17%), which is numerical only.

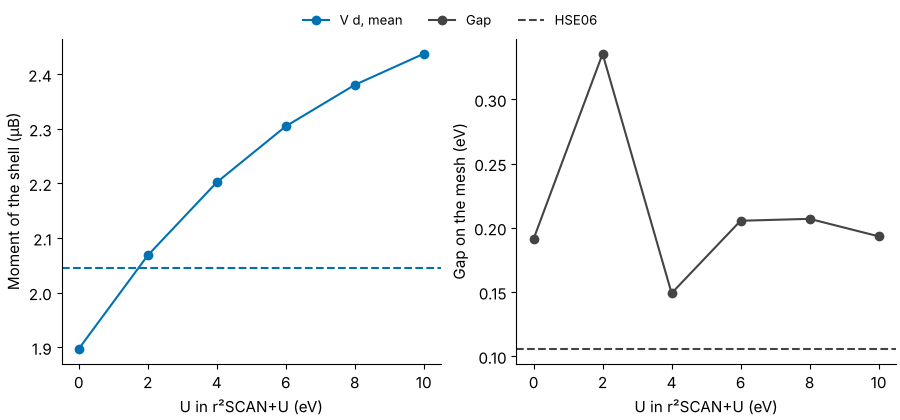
The open shell's moment (left) and the gap (right) in r²SCAN+U against U. The dashed lines are HSE06's values on the same cell and k-mesh.

### Linear response

The exact energy is straight between whole numbers of electrons, and a semilocal functional's is curved. DFT+U assumes that the same should hold for one shell. Linear response measures that curvature. The levels of one atom's shell are lowered by a small amount α, and the shell's electrons N are counted. With the density held the answer is χ₀ = dN/dα, which comes from the orbitals mixing anew, and in a metal also from their refilling. Once the density is self-consistent it is χ, which the electrons' repulsion has made smaller. Then U = 1/χ − 1/χ₀. In VASP the shift is LDAUTYPE = 3, whose LDAUU and LDAUJ lower the two spins' levels. It can't be joined with a U, so the state that answers is plain r²SCAN's. A meta-GGA's potential depends on the kinetic-energy density too, so that is held along with the density. The occupation matrices are held with them, which is why the bare count is read from the table of charges. Only the shifted atom's own answer is inverted, and not the matrix over all sites.

#### V (atom 8), in a cell of 60 atoms

The cell is the primitive one, which puts the shifted atom's nearest image 9.51 Å away, and the k-mesh is 2×2×1. The shifted atom is made a species of its own, so these outputs number the ions anew, with it as ion 1. Of the other V, ion 50 lies 5.65 Å from it, ion 51 lies 7.6 Å from it, ion 52 lies 2.65 Å from it, ion 53 lies 5.56 Å from it, ion 54 lies 5.06 Å from it, ion 55 lies 4.22 Å from it, ion 56 lies 5.4 Å from it, ion 57 lies 3.16 Å from it, ion 58 lies 2.9 Å from it, ion 59 lies 4.3 Å from it, ion 60 lies 6.31 Å from it.

The main lines of the ground state's input and its cycles, both from its last start if it needed several, the shell's occupation matrix for each spin, and the charges and moments:

```
ENCUT = 500
LASPH = True
LMAXMIX = 6
EDIFF = 1.2e-06
ISMEAR = 0
SIGMA = 0.03
ISPIN = 2
METAGGA = R2SCAN
LDAU = True
LDAUTYPE = 3
LDAUL = 2 -1 -1 2
LDAUU = 0 0 0 0
LDAUJ = 0 0 0 0
ISTART = 0
ICHARG = 2
```

```
       N       E                     dE             d eps       ncg     rms          rms(c)
DAV:   1     0.286697932893E+05    0.28670E+05   -0.34407E+05 12405   0.441E+03
DAV:   2     0.833051630091E+04   -0.20339E+05   -0.19410E+05 11400   0.194E+03
DAV:   3    -0.844639958441E+01   -0.83390E+04   -0.81267E+04 13515   0.870E+02
DAV:   4    -0.242469344562E+04   -0.24162E+04   -0.23131E+04 17190   0.552E+02
DAV:   5    -0.284417238665E+04   -0.41948E+03   -0.40038E+03 17280   0.239E+02
DAV:   6    -0.291267363030E+04   -0.68501E+02   -0.66064E+02 17280   0.120E+02    0.165E+02
DAV:   7    -0.259797030782E+04    0.31470E+03   -0.33957E+02 13875   0.842E+01    0.294E+01
DAV:   8    -0.260923731482E+04   -0.11267E+02   -0.11352E+02 16770   0.468E+01    0.298E+01
DAV:   9    -0.260980885642E+04   -0.57154E+00   -0.38791E+01 16485   0.223E+01    0.253E+01
DAV:  10    -0.261008534158E+04   -0.27649E+00   -0.94660E+00 16020   0.120E+01    0.198E+01
DAV:  11    -0.261033794570E+04   -0.25260E+00   -0.34093E+00 16380   0.589E+00    0.150E+01
DAV:  12    -0.261086484938E+04   -0.52690E+00   -0.36133E+00 15975   0.595E+00    0.119E+01
DAV:  13    -0.261075674609E+04    0.10810E+00   -0.41356E+00 14640   0.634E+00    0.661E+00
DAV:  14    -0.261095893406E+04   -0.20219E+00   -0.10254E+00 15810   0.364E+00    0.692E+00
DAV:  15    -0.261107533995E+04   -0.11641E+00   -0.22245E-01 15900   0.217E+00    0.380E+00
DAV:  16    -0.261116326728E+04   -0.87927E-01   -0.23194E-01 15180   0.207E+00    0.235E+00
DAV:  17    -0.261119146596E+04   -0.28199E-01   -0.10039E-01 15900   0.130E+00    0.250E+00
DAV:  18    -0.261120974107E+04   -0.18275E-01   -0.32552E-02 16035   0.783E-01    0.191E+00
DAV:  19    -0.261122733772E+04   -0.17597E-01   -0.30000E-02 15735   0.724E-01    0.943E-01
DAV:  20    -0.261123786333E+04   -0.10526E-01   -0.24639E-02 16020   0.567E-01    0.120E+00
DAV:  21    -0.261124305378E+04   -0.51904E-02   -0.10692E-02 15390   0.445E-01    0.865E-01
DAV:  22    -0.261124590850E+04   -0.28547E-02   -0.68704E-03 15540   0.353E-01    0.419E-01
DAV:  23    -0.261124767898E+04   -0.17705E-02   -0.33418E-03 15525   0.192E-01    0.242E-01
DAV:  24    -0.261124838571E+04   -0.70674E-03   -0.17794E-03 15330   0.172E-01    0.166E-01
DAV:  25    -0.261124865916E+04   -0.27345E-03   -0.76809E-04 15285   0.105E-01    0.146E-01
DAV:  26    -0.261124881837E+04   -0.15921E-03   -0.29697E-04 14640   0.668E-02    0.995E-02
DAV:  27    -0.261124890609E+04   -0.87724E-04   -0.20178E-04 14400   0.511E-02    0.557E-02
DAV:  28    -0.261124895535E+04   -0.49257E-04   -0.10507E-04 14010   0.385E-02    0.456E-02
DAV:  29    -0.261124898231E+04   -0.26954E-04   -0.53016E-05 12315   0.290E-02    0.329E-02
DAV:  30    -0.261124899239E+04   -0.10085E-04   -0.36137E-05 12060   0.239E-02    0.179E-02
DAV:  31    -0.261124899665E+04   -0.42554E-05   -0.20545E-05 11205   0.162E-02    0.214E-02
DAV:  32    -0.261124899934E+04   -0.26973E-05   -0.79825E-06  8760   0.117E-02    0.149E-02
DAV:  33    -0.261124900097E+04   -0.16305E-05   -0.51596E-06  8040   0.833E-03    0.741E-03
DAV:  34    -0.261124900127E+04   -0.30058E-06   -0.33191E-06  7545   0.649E-03
   1 F= -.26112490E+04 E0= -.26112490E+04  d E =-.887268E-04  mag=    16.0000
```

```
spin component  1
  0.3580 -0.0326  0.0131 -0.0169 -0.1915
 -0.0326  0.4265  0.0507 -0.0779  0.0310
  0.0131  0.0507  0.3037 -0.0485  0.0565
 -0.0169 -0.0779 -0.0485  0.6743  0.0432
 -0.1915  0.0310  0.0565  0.0432  0.6029
spin component  2
  0.0733 -0.0244 -0.0026  0.0069  0.0220
 -0.0244  0.0663 -0.0229 -0.0080 -0.0163
 -0.0026 -0.0229  0.0993  0.0186 -0.0015
  0.0069 -0.0080  0.0186  0.0357  0.0012
  0.0220 -0.0163 -0.0015  0.0012  0.0297
```

```
 total charge
# of ion       s       p       d       f       tot
    1        2.061   5.965   2.647   0.003  10.676
   50        2.048   5.961   2.630   0.003  10.643
   51        2.051   5.967   2.609   0.003  10.629
   52        2.059   5.967   2.629   0.003  10.659
   53        2.063   5.970   2.632   0.003  10.668
   54        2.058   5.967   2.609   0.003  10.637
   55        2.057   5.963   2.629   0.003  10.651
   56        2.063   5.959   2.643   0.003  10.668
   57        2.060   5.966   2.642   0.003  10.671
   58        2.066   5.979   2.624   0.003  10.673
   59        2.060   5.964   2.631   0.003  10.658
   60        2.059   5.970   2.616   0.003  10.648

 magnetization (x)
# of ion       s       p       d       f       tot
    1        0.018   0.019   2.046   0.000   2.083
   50        0.015   0.015   2.026   0.000   2.056
   51        0.013   0.013   1.943  -0.000   1.969
   52        0.017   0.016   1.955   0.000   1.988
   53       -0.013  -0.011  -1.846   0.000  -1.871
   54        0.013   0.010   1.776  -0.000   1.800
   55        0.014   0.011   1.899  -0.000   1.924
   56        0.017   0.009   1.957  -0.000   1.983
   57        0.014   0.009   1.857  -0.000   1.880
   58       -0.015  -0.012  -1.745   0.000  -1.772
   59        0.015   0.009   1.809  -0.000   1.832
   60        0.015   0.013   1.885   0.000   1.913
```

The two traces add to 2.3654 + 0.3043 = 2.6697 d electrons. The table of charges is a slightly different projection, and has 2.647. A run with the density held has this input, and a self-consistent one ICHARG = 1 in place of 11:

```
ENCUT = 500
LASPH = True
LMAXMIX = 6
EDIFF = 1.2e-06
ISMEAR = 0
SIGMA = 0.03
ISPIN = 2
METAGGA = R2SCAN
LDAU = True
LDAUTYPE = 3
LDAUL = 2 -1 -1 2
LDAUU = 0.1 0.0 0.0 0.0
LDAUJ = 0.1 0.0 0.0 0.0
ISTART = 1
ICHARG = 11
```

With the density held, and LDAUU = 0 and LDAUJ = 0, which should give back the ground state:

```
DAV:   5    -0.261124900114E+04   -0.24331E-07   -0.24413E-07  5535   0.272E-03
DAV:   6    -0.261124900116E+04   -0.19034E-07   -0.19392E-07  5535   0.299E-03
   1 F= -.26112490E+04 E0= -.26112490E+04  d E =-.887612E-04  mag=    16.0000

 total charge
# of ion       s       p       d       f       tot
    1        2.061   5.965   2.647   0.003  10.676
   50        2.048   5.961   2.630   0.003  10.643
   51        2.051   5.967   2.609   0.003  10.629
   52        2.059   5.967   2.630   0.003  10.659
   53        2.063   5.970   2.632   0.003  10.668
   54        2.058   5.967   2.609   0.003  10.637
   55        2.057   5.963   2.629   0.003  10.651
   56        2.063   5.959   2.643   0.003  10.668
   57        2.060   5.966   2.642   0.003  10.671
   58        2.066   5.979   2.624   0.003  10.673
   59        2.060   5.964   2.631   0.003  10.658
   60        2.059   5.970   2.616   0.003  10.648

 magnetization (x)
# of ion       s       p       d       f       tot
    1        0.018   0.019   2.046   0.000   2.083
   50        0.015   0.015   2.026   0.000   2.056
   51        0.013   0.013   1.943  -0.000   1.969
   52        0.017   0.016   1.955   0.000   1.988
   53       -0.013  -0.011  -1.846   0.000  -1.871
   54        0.013   0.010   1.776  -0.000   1.800
   55        0.014   0.011   1.899  -0.000   1.924
   56        0.017   0.009   1.957  -0.000   1.983
   57        0.014   0.009   1.857  -0.000   1.880
   58       -0.015  -0.012  -1.745   0.000  -1.772
   59        0.015   0.009   1.809  -0.000   1.832
   60        0.015   0.013   1.885   0.000   1.913
```

With the density held, and LDAUU = 0.1 and LDAUJ = 0.1:

```
DAV:   5    -0.261151921034E+04   -0.17512E-06   -0.17491E-06  6150   0.625E-03
DAV:   6    -0.261151921045E+04   -0.11621E-06   -0.11674E-06  5940   0.436E-03
   1 F= -.26115192E+04 E0= -.26115192E+04  d E =-.760633E-04  mag=    16.0000

 total charge
# of ion       s       p       d       f       tot
    1        2.061   5.965   2.711   0.003  10.740
   50        2.048   5.961   2.630   0.003  10.642
   51        2.051   5.967   2.609   0.003  10.629
   52        2.059   5.967   2.622   0.003  10.651
   53        2.063   5.970   2.631   0.003  10.667
   54        2.058   5.967   2.607   0.003  10.636
   55        2.057   5.963   2.627   0.003  10.649
   56        2.062   5.959   2.642   0.003  10.667
   57        2.060   5.966   2.637   0.003  10.666
   58        2.066   5.979   2.620   0.003  10.668
   59        2.060   5.964   2.629   0.003  10.656
   60        2.059   5.970   2.613   0.003  10.645

 magnetization (x)
# of ion       s       p       d       f       tot
    1        0.018   0.019   2.089   0.000   2.126
   50        0.015   0.015   2.026   0.000   2.055
   51        0.013   0.013   1.943  -0.000   1.969
   52        0.017   0.016   1.948   0.000   1.981
   53       -0.013  -0.011  -1.847   0.000  -1.871
   54        0.013   0.010   1.775  -0.000   1.798
   55        0.014   0.011   1.897  -0.000   1.922
   56        0.017   0.009   1.956  -0.000   1.982
   57        0.014   0.009   1.852  -0.000   1.875
   58       -0.015  -0.012  -1.745   0.000  -1.772
   59        0.015   0.009   1.808  -0.000   1.831
   60        0.015   0.013   1.882   0.000   1.910
```

With the density held, and LDAUU = -0.1 and LDAUJ = -0.1:

```
DAV:   5    -0.261098525203E+04   -0.18175E-06   -0.18125E-06  6165   0.627E-03
DAV:   6    -0.261098525215E+04   -0.11624E-06   -0.11742E-06  5955   0.441E-03
   1 F= -.26109853E+04 E0= -.26109852E+04  d E =-.105082E-03  mag=    16.0000

 total charge
# of ion       s       p       d       f       tot
    1        2.061   5.965   2.583   0.003  10.612
   50        2.048   5.961   2.631   0.003  10.643
   51        2.051   5.967   2.610   0.003  10.630
   52        2.059   5.967   2.637   0.003  10.666
   53        2.063   5.970   2.632   0.003  10.669
   54        2.058   5.967   2.610   0.003  10.639
   55        2.057   5.963   2.632   0.003  10.654
   56        2.063   5.959   2.644   0.003  10.669
   57        2.060   5.966   2.647   0.003  10.677
   58        2.066   5.979   2.628   0.003  10.677
   59        2.060   5.964   2.633   0.003  10.660
   60        2.059   5.970   2.620   0.003  10.651

 magnetization (x)
# of ion       s       p       d       f       tot
    1        0.018   0.019   2.003   0.000   2.039
   50        0.015   0.015   2.027   0.000   2.056
   51        0.013   0.013   1.943  -0.000   1.969
   52        0.017   0.016   1.961   0.000   1.994
   53       -0.013  -0.011  -1.846   0.000  -1.871
   54        0.013   0.010   1.778  -0.000   1.802
   55        0.014   0.011   1.902  -0.000   1.927
   56        0.017   0.009   1.957  -0.000   1.984
   57        0.014   0.009   1.863  -0.000   1.885
   58       -0.015  -0.012  -1.745   0.000  -1.772
   59        0.015   0.009   1.811  -0.000   1.834
   60        0.015   0.013   1.888   0.000   1.916
```

Self-consistent, with LDAUU = 0.1 and LDAUJ = 0.1:

```
DAV:   9    -0.261151645219E+04   -0.94500E-07   -0.45307E-07  6240   0.404E-03    0.230E-03
DAV:  10    -0.261151645224E+04   -0.48778E-07   -0.34293E-07  5850   0.325E-03
   1 F= -.26115165E+04 E0= -.26115164E+04  d E =-.863718E-04  mag=    16.0000

spin component  1
  0.3603 -0.0326  0.0134 -0.0169 -0.1914
 -0.0326  0.4300  0.0511 -0.0771  0.0306
  0.0134  0.0511  0.3053 -0.0484  0.0561
 -0.0169 -0.0771 -0.0484  0.6757  0.0428
 -0.1914  0.0306  0.0561  0.0428  0.6041
spin component  2
  0.0731 -0.0244 -0.0026  0.0069  0.0220
 -0.0244  0.0662 -0.0229 -0.0081 -0.0162
 -0.0026 -0.0229  0.0994  0.0186 -0.0015
  0.0069 -0.0081  0.0186  0.0357  0.0012
  0.0220 -0.0162 -0.0015  0.0012  0.0298
```

The traces are 2.3754 + 0.3042 = 2.6796.

Self-consistent, with LDAUU = -0.1 and LDAUJ = -0.1:

```
DAV:   9    -0.261098253430E+04   -0.16560E-06   -0.53167E-07  6165   0.420E-03    0.308E-03
DAV:  10    -0.261098253440E+04   -0.98516E-07   -0.47918E-07  5880   0.338E-03
   1 F= -.26109825E+04 E0= -.26109825E+04  d E =-.910892E-04  mag=    16.0000

spin component  1
  0.3549 -0.0329  0.0128 -0.0167 -0.1912
 -0.0329  0.4234  0.0504 -0.0785  0.0315
  0.0128  0.0504  0.3020 -0.0487  0.0568
 -0.0167 -0.0785 -0.0487  0.6729  0.0437
 -0.1912  0.0315  0.0568  0.0437  0.6022
spin component  2
  0.0733 -0.0244 -0.0026  0.0069  0.0220
 -0.0244  0.0664 -0.0229 -0.0080 -0.0163
 -0.0026 -0.0229  0.0993  0.0186 -0.0014
  0.0069 -0.0080  0.0186  0.0357  0.0011
  0.0220 -0.0163 -0.0014  0.0011  0.0298
```

The traces are 2.3554 + 0.3045 = 2.6599.

With the density held, and LDAUU = 0.05 and LDAUJ = 0.05:

```
DAV:   5    -0.261138329522E+04   -0.10713E-06   -0.10812E-06  5805   0.541E-03
DAV:   6    -0.261138329530E+04   -0.83004E-07   -0.82589E-07  5625   0.374E-03
   1 F= -.26113833E+04 E0= -.26113833E+04  d E =-.820515E-04  mag=    16.0000

 total charge
# of ion       s       p       d       f       tot
    1        2.061   5.965   2.679   0.003  10.708
   50        2.048   5.961   2.630   0.003  10.642
   51        2.051   5.967   2.609   0.003  10.629
   52        2.059   5.967   2.626   0.003  10.655
   53        2.063   5.970   2.631   0.003  10.667
   54        2.058   5.967   2.608   0.003  10.636
   55        2.057   5.963   2.628   0.003  10.650
   56        2.063   5.959   2.642   0.003  10.667
   57        2.060   5.966   2.639   0.003  10.668
   58        2.066   5.979   2.622   0.003  10.670
   59        2.060   5.964   2.630   0.003  10.657
   60        2.059   5.970   2.615   0.003  10.647

 magnetization (x)
# of ion       s       p       d       f       tot
    1        0.018   0.019   2.067   0.000   2.104
   50        0.015   0.015   2.026   0.000   2.055
   51        0.013   0.013   1.943  -0.000   1.969
   52        0.017   0.016   1.951   0.000   1.984
   53       -0.013  -0.011  -1.846   0.000  -1.871
   54        0.013   0.010   1.776  -0.000   1.799
   55        0.014   0.011   1.898  -0.000   1.923
   56        0.017   0.009   1.956  -0.000   1.982
   57        0.014   0.009   1.855  -0.000   1.877
   58       -0.015  -0.012  -1.745   0.000  -1.772
   59        0.015   0.009   1.809  -0.000   1.831
   60        0.015   0.013   1.883   0.000   1.912
```

With the density held, and LDAUU = -0.05 and LDAUJ = -0.05:

```
DAV:   5    -0.261111632137E+04   -0.11022E-06   -0.10952E-06  5850   0.544E-03
DAV:   6    -0.261111632145E+04   -0.83499E-07   -0.83843E-07  5625   0.378E-03
   1 F= -.26111163E+04 E0= -.26111163E+04  d E =-.963607E-04  mag=    16.0000

 total charge
# of ion       s       p       d       f       tot
    1        2.061   5.965   2.615   0.003  10.644
   50        2.048   5.961   2.630   0.003  10.643
   51        2.051   5.967   2.609   0.003  10.629
   52        2.059   5.967   2.633   0.003  10.663
   53        2.063   5.970   2.632   0.003  10.668
   54        2.058   5.967   2.610   0.003  10.638
   55        2.057   5.963   2.630   0.003  10.653
   56        2.063   5.959   2.643   0.003  10.668
   57        2.060   5.966   2.645   0.003  10.674
   58        2.066   5.979   2.626   0.003  10.675
   59        2.060   5.964   2.632   0.003  10.659
   60        2.059   5.970   2.618   0.003  10.650

 magnetization (x)
# of ion       s       p       d       f       tot
    1        0.018   0.019   2.024   0.000   2.061
   50        0.015   0.015   2.027   0.000   2.056
   51        0.013   0.013   1.943  -0.000   1.969
   52        0.017   0.016   1.958   0.000   1.991
   53       -0.013  -0.011  -1.846   0.000  -1.871
   54        0.013   0.010   1.777  -0.000   1.801
   55        0.014   0.011   1.901  -0.000   1.925
   56        0.017   0.009   1.957  -0.000   1.983
   57        0.014   0.009   1.860  -0.000   1.882
   58       -0.015  -0.012  -1.745   0.000  -1.772
   59        0.015   0.009   1.810  -0.000   1.833
   60        0.015   0.013   1.886   0.000   1.915
```

Self-consistent, with LDAUU = 0.05 and LDAUJ = 0.05:

```
DAV:   9    -0.261138260370E+04   -0.69849E-07   -0.24043E-07  5760   0.284E-03    0.142E-03
DAV:  10    -0.261138260376E+04   -0.62340E-07   -0.18765E-07  5580   0.244E-03
   1 F= -.26113826E+04 E0= -.26113826E+04  d E =-.875301E-04  mag=    16.0000

spin component  1
  0.3589 -0.0327  0.0133 -0.0169 -0.1913
 -0.0327  0.4283  0.0509 -0.0775  0.0308
  0.0133  0.0509  0.3045 -0.0485  0.0562
 -0.0169 -0.0775 -0.0485  0.6750  0.0431
 -0.1913  0.0308  0.0562  0.0431  0.6036
spin component  2
  0.0732 -0.0244 -0.0026  0.0069  0.0220
 -0.0244  0.0662 -0.0229 -0.0080 -0.0163
 -0.0026 -0.0229  0.0994  0.0186 -0.0015
  0.0069 -0.0080  0.0186  0.0357  0.0012
  0.0220 -0.0163 -0.0015  0.0012  0.0298
```

The traces are 2.3703 + 0.3043 = 2.6746.

Self-consistent, with LDAUU = -0.05 and LDAUJ = -0.05:

```
DAV:   9    -0.261111564467E+04   -0.53667E-07   -0.28748E-07  5715   0.300E-03    0.198E-03
DAV:  10    -0.261111564471E+04   -0.35216E-07   -0.25963E-07  5580   0.269E-03
   1 F= -.26111156E+04 E0= -.26111156E+04  d E =-.898606E-04  mag=    16.0000

spin component  1
  0.3563 -0.0329  0.0129 -0.0168 -0.1913
 -0.0329  0.4251  0.0506 -0.0782  0.0313
  0.0129  0.0506  0.3028 -0.0486  0.0566
 -0.0168 -0.0782 -0.0486  0.6736  0.0435
 -0.1913  0.0313  0.0566  0.0435  0.6027
spin component  2
  0.0733 -0.0244 -0.0026  0.0069  0.0220
 -0.0244  0.0663 -0.0229 -0.0080 -0.0163
 -0.0026 -0.0229  0.0993  0.0186 -0.0015
  0.0069 -0.0080  0.0186  0.0357  0.0012
  0.0220 -0.0163 -0.0015  0.0012  0.0298
```

The traces are 2.3605 + 0.3044 = 2.6649.

With the density held, and LDAUU = 0.1 and LDAUJ = -0.1:

```
DAV:   5    -0.261145833592E+04   -0.17809E-06   -0.17817E-06  6150   0.627E-03
DAV:   6    -0.261145833604E+04   -0.11845E-06   -0.11911E-06  5925   0.443E-03
   1 F= -.26114583E+04 E0= -.26114583E+04  d E =-.760633E-04  mag=    16.0000

 total charge
# of ion       s       p       d       f       tot
    1        2.061   5.965   2.690   0.003  10.719
   50        2.048   5.961   2.630   0.003  10.642
   51        2.051   5.967   2.609   0.003  10.629
   52        2.059   5.967   2.623   0.003  10.652
   53        2.063   5.970   2.632   0.003  10.668
   54        2.058   5.967   2.607   0.003  10.636
   55        2.057   5.963   2.627   0.003  10.649
   56        2.062   5.959   2.642   0.003  10.667
   57        2.060   5.966   2.637   0.003  10.666
   58        2.066   5.979   2.624   0.003  10.673
   59        2.060   5.964   2.629   0.003  10.656
   60        2.059   5.970   2.614   0.003  10.645

 magnetization (x)
# of ion       s       p       d       f       tot
    1        0.018   0.019   2.110   0.000   2.146
   50        0.015   0.015   2.026  -0.000   2.055
   51        0.013   0.013   1.943  -0.000   1.969
   52        0.017   0.016   1.947   0.000   1.980
   53       -0.013  -0.011  -1.847   0.000  -1.872
   54        0.013   0.010   1.775  -0.000   1.798
   55        0.014   0.011   1.897  -0.000   1.922
   56        0.017   0.009   1.956  -0.000   1.982
   57        0.014   0.009   1.852  -0.000   1.874
   58       -0.015  -0.013  -1.750   0.000  -1.776
   59        0.015   0.009   1.807  -0.000   1.830
   60        0.015   0.013   1.882   0.000   1.910
```

With the density held, and LDAUU = -0.1 and LDAUJ = 0.1:

```
DAV:   5    -0.261104612645E+04   -0.17736E-06   -0.17798E-06  6165   0.625E-03
DAV:   6    -0.261104612656E+04   -0.11601E-06   -0.11505E-06  5970   0.434E-03
   1 F= -.26110461E+04 E0= -.26110461E+04  d E =-.105082E-03  mag=    16.0000

 total charge
# of ion       s       p       d       f       tot
    1        2.061   5.965   2.604   0.003  10.633
   50        2.048   5.961   2.631   0.003  10.643
   51        2.051   5.967   2.610   0.003  10.629
   52        2.059   5.967   2.636   0.003  10.666
   53        2.063   5.970   2.632   0.003  10.668
   54        2.058   5.967   2.610   0.003  10.639
   55        2.057   5.963   2.631   0.003  10.654
   56        2.063   5.959   2.643   0.003  10.669
   57        2.060   5.966   2.647   0.003  10.676
   58        2.066   5.979   2.624   0.003  10.672
   59        2.060   5.964   2.633   0.003  10.660
   60        2.059   5.970   2.620   0.003  10.651

 magnetization (x)
# of ion       s       p       d       f       tot
    1        0.018   0.019   1.982   0.000   2.018
   50        0.015   0.015   2.027   0.000   2.056
   51        0.013   0.013   1.943  -0.000   1.970
   52        0.017   0.016   1.962   0.000   1.995
   53       -0.013  -0.011  -1.846   0.000  -1.870
   54        0.013   0.010   1.778  -0.000   1.802
   55        0.014   0.011   1.902  -0.000   1.927
   56        0.017   0.009   1.957  -0.000   1.984
   57        0.014   0.009   1.863  -0.000   1.885
   58       -0.015  -0.012  -1.741   0.000  -1.768
   59        0.015   0.009   1.812  -0.000   1.834
   60        0.015   0.013   1.888   0.000   1.916
```

Self-consistent, with LDAUU = 0.1 and LDAUJ = -0.1:

```
DAV:  13    -0.261145849365E+04   -0.13919E-05   -0.39317E-06  7965   0.570E-03    0.423E-03
DAV:  14    -0.261145849421E+04   -0.56779E-06   -0.11213E-06  6360   0.418E-03
   1 F= -.26114585E+04 E0= -.26114585E+04  d E =-.771316E-04  mag=    16.0000

spin component  1
  0.3711 -0.0335  0.0134 -0.0179 -0.1909
 -0.0335  0.4392  0.0516 -0.0758  0.0278
  0.0134  0.0516  0.3113 -0.0464  0.0550
 -0.0179 -0.0758 -0.0464  0.6776  0.0415
 -0.1909  0.0278  0.0550  0.0415  0.6044
spin component  2
  0.0658 -0.0215 -0.0027  0.0063  0.0193
 -0.0215  0.0597 -0.0205 -0.0075 -0.0142
 -0.0027 -0.0205  0.0912  0.0169 -0.0016
  0.0063 -0.0075  0.0169  0.0329  0.0011
  0.0193 -0.0142 -0.0016  0.0011  0.0268
```

The traces are 2.4036 + 0.2764 = 2.6800.

Self-consistent, with LDAUU = -0.1 and LDAUJ = 0.1:

```
DAV:  12    -0.261104669627E+04   -0.26711E-05   -0.10709E-05  8775   0.858E-03    0.815E-03
DAV:  13    -0.261104669746E+04   -0.11925E-05   -0.82871E-06  8820   0.720E-03
   1 F= -.26110467E+04 E0= -.26110466E+04  d E =-.102749E-03  mag=    16.0000

spin component  1
  0.3418 -0.0319  0.0126 -0.0154 -0.1911
 -0.0319  0.4118  0.0498 -0.0800  0.0350
  0.0126  0.0498  0.2952 -0.0510  0.0580
 -0.0154 -0.0800 -0.0510  0.6705  0.0453
 -0.1911  0.0350  0.0580  0.0453  0.6019
spin component  2
  0.0824 -0.0281 -0.0024  0.0076  0.0255
 -0.0281  0.0744 -0.0258 -0.0086 -0.0190
 -0.0024 -0.0258  0.1090  0.0207 -0.0012
  0.0076 -0.0086  0.0207  0.0389  0.0012
  0.0255 -0.0190 -0.0012  0.0012  0.0335
```

The traces are 2.3212 + 0.3382 = 2.6594.

For shifts of ±0.1 eV, χ₀ = (2.711 − 2.583) / 0.2 = 0.64000 and χ = (2.6796 − 2.6599) / 0.2 = 0.09850 electrons per eV. So U = 1/χ − 1/χ₀ = 10.15 − 1.56 = 8.59 eV, which the rounding of the printed numbers leaves uncertain by 0.07.

The energy falls by Nα + χα²/2, so the last cycles' energies give the same quantities by another road: χ₀ = (2 × (-2611.2490012) − (-2611.5192105) − (-2610.9852522)) / 0.1² = 0.64603, and χ = (2 × (-2611.2490013) − (-2611.5164522) − (-2610.9825344)) / 0.1² = 0.09841. From these U = 8.61 eV.

For shifts of ±0.05 eV, χ₀ = (2.679 − 2.615) / 0.1 = 0.64000 and χ = (2.6746 − 2.6649) / 0.1 = 0.09700 electrons per eV. So U = 1/χ − 1/χ₀ = 10.31 − 1.56 = 8.75 eV, which the rounding of the printed numbers leaves uncertain by 0.14.

The energy falls by Nα + χα²/2, so the last cycles' energies give the same quantities by another road: χ₀ = (2 × (-2611.2490012) − (-2611.3832953) − (-2611.1163215)) / 0.05² = 0.64577, and χ = (2 × (-2611.2490013) − (-2611.3826038) − (-2611.1156447)) / 0.05² = 0.09837. From these U = 8.62 eV.

For Hund's J the two spins are counted apart. With the density held they are half the sum and half the difference of the charge and the moment.

| Run | Lowering of ↑ (eV) | Of ↓ (eV) | ↑ electrons | ↓ electrons |
| --- | --- | --- | --- | --- |
| bare | 0.1 | 0.1 | 2.4000 | 0.3110 |
| bare | -0.1 | -0.1 | 2.2930 | 0.2900 |
| bare | 0.1 | -0.1 | 2.4000 | 0.2900 |
| bare | -0.1 | 0.1 | 2.2930 | 0.3110 |
| screened | 0.1 | 0.1 | 2.3754 | 0.3042 |
| screened | -0.1 | -0.1 | 2.3554 | 0.3045 |
| screened | 0.1 | -0.1 | 2.4036 | 0.2764 |
| screened | -0.1 | 0.1 | 2.3212 | 0.3382 |

Half the sum of the two kinds of shift's slopes is the answer to ↑ alone, and half their difference that to ↓ alone. With a row for each spin that answers and a column for each that is shifted, χ₀ = [[0.5350, 0.0000], [0.0000, 0.1050]] and χ = [[0.2560, -0.1560], [-0.1552, 0.1538]]. Then f = χ⁻¹ − χ₀⁻¹ = [[8.29, 10.30], [10.25, 7.38]] eV, and J = (f↑↓ + f↓↑ − f↑↑ − f↓↓) / 4 = 1.22 eV. With no numerical error f↑↓ and f↓↑ would be equal. That formula weighs the two spins equally. Under opposite shifts they really change by a = 0.4120 and b = -0.3090 per eV, and with those weights J = −((f↑↑ − f↓↑)a + (f↑↓ − f↓↓)b) / (2(a − b)) = 1.19 eV. The latter is the one quoted, and moving the printed numbers at random by their rounding moves it by 0.021 eV.

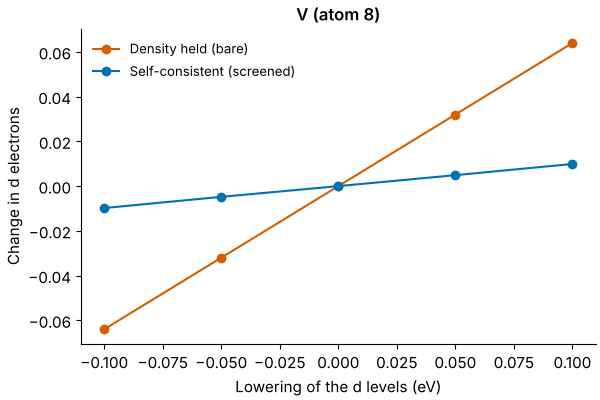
The electrons that one atom's shell gains as its levels are lowered, in the cell of 60 atoms. U is the inverse slope of the screened line less that of the bare one.

#### Results of the linear response

V (atom 8) has U = 8.59 eV in the cell of 60 atoms, from the counts. Its errors are 0.07 eV from the printed digits, 0.02 eV from the difference between counts and energies, 0.00 eV from halving the shift (by the energies), or 0.07 eV (0.8%) in quadrature. Its J is 1.19 ± 0.04 (3.4%) eV, with 0.02 from the printed digits, 0.03 from the weighting of the spins.

### The U that is adopted

All of this crystal's polymorphs share one U for each element, so that their results can be compared. It was fixed on polymorph S1, and is rounded to 0.1 eV. V takes the U that matches HSE06's moment, since a d shell's sharing of electrons with its neighbours sets bond lengths and magnetic couplings.

| Element | U (eV) | Fixed by |
| --- | --- | --- |
| V | 2.2 | HSE06's moment |

That U was fixed without the runs above, on the structure of polymorph S1, which gave this scan.

| Functional | V d, mean (μB) | Gap (eV) |
| --- | --- | --- |
| r²SCAN+U, U = 0 eV | 1.706 | 0.000 |
| r²SCAN+U, U = 2 eV | 1.891 | 0.000 |
| r²SCAN+U, U = 4 eV | 2.171 | 0.000 |
| r²SCAN+U, U = 6 eV | 2.269 | 0.000 |
| HSE06 | 1.924 | 0.000 |

#### Matching, in the structure of polymorph S1

Every run is a metal, so the gap fixes no U.

V's mean moment is 1.9238 μB in HSE06, and 1.8905 and 2.1710 at U = 2 and 4 eV. So U = 2 + 2 × (1.9238 − 1.8905) / (2.1710 − 1.8905) = 2.24 eV. Atom by atom the same working gives 2.03, 2.32, 2.08, 2.54, and those that match have a standard deviation of 0.20 eV. The moment changes by 0.1403 μB per eV there, so its last printed digit is worth 0.01 eV. In quadrature these give ± 0.20 eV (8.9%), which is numerical only.

Warnings on polymorph S1's scan
The electrons didn't settle at U = 8 eV. In polymorph S1 the density may not have wholly settled when the energy had: its last printed residual, rms(c), is 0.021 in HSE06 and up to 0.011 in the scan. The errors leave out what that does to the moments and gaps.

### Wall times of this state's scan and responses

```
VASP, r²SCAN+U at U = 4 eV, begun from free atoms: 60 atoms, 1×1×1 k-mesh, 805 s with any restarts, on 60 CPU cores (AMD EPYC)
VASP, r²SCAN+U at U = 2 eV, begun from another U's orbitals: 60 atoms, 1×1×1 k-mesh, 333 s with any restarts, on 60 CPU cores (AMD EPYC)
VASP, r²SCAN+U at U = 0 eV, begun from another U's orbitals: 60 atoms, 1×1×1 k-mesh, 361 s with any restarts, on 60 CPU cores (AMD EPYC)
VASP, r²SCAN+U at U = 6 eV, begun from another U's orbitals: 60 atoms, 1×1×1 k-mesh, 304 s with any restarts, on 60 CPU cores (AMD EPYC)
VASP, r²SCAN+U at U = 8 eV, begun from another U's orbitals: 60 atoms, 1×1×1 k-mesh, 323 s with any restarts, on 60 CPU cores (AMD EPYC)
VASP, r²SCAN+U at U = 10 eV, begun from another U's orbitals: 60 atoms, 1×1×1 k-mesh, 284 s with any restarts, on 60 CPU cores (AMD EPYC)
VASP, r²SCAN's ground state, from free atoms: 60 atoms, 2×2×1 k-mesh, 4409 s with any restarts, on 60 CPU cores (AMD EPYC)
VASP, r²SCAN, with the density held, after a shift of 0 eV on atom 8: 60 atoms, 2×2×1 k-mesh, 532 s with any restarts, on 60 CPU cores (AMD EPYC)
VASP, r²SCAN, with the density held, after a shift of 0.1 eV on atom 8: 60 atoms, 2×2×1 k-mesh, 648 s with any restarts, on 60 CPU cores (AMD EPYC)
VASP, r²SCAN, with the density held, after a shift of -0.1 eV on atom 8: 60 atoms, 2×2×1 k-mesh, 652 s with any restarts, on 60 CPU cores (AMD EPYC)
VASP, r²SCAN, self-consistent, after a shift of 0.1 eV on atom 8: 60 atoms, 2×2×1 k-mesh, 1154 s with any restarts, on 60 CPU cores (AMD EPYC)
VASP, r²SCAN, self-consistent, after a shift of -0.1 eV on atom 8: 60 atoms, 2×2×1 k-mesh, 1129 s with any restarts, on 60 CPU cores (AMD EPYC)
VASP, r²SCAN, with the density held, after a shift of 0.05 eV on atom 8: 60 atoms, 2×2×1 k-mesh, 593 s with any restarts, on 60 CPU cores (AMD EPYC)
VASP, r²SCAN, with the density held, after a shift of -0.05 eV on atom 8: 60 atoms, 2×2×1 k-mesh, 478 s with any restarts, on 60 CPU cores (AMD EPYC)
VASP, r²SCAN, self-consistent, after a shift of 0.05 eV on atom 8: 60 atoms, 2×2×1 k-mesh, 906 s with any restarts, on 60 CPU cores (AMD EPYC)
VASP, r²SCAN, self-consistent, after a shift of -0.05 eV on atom 8: 60 atoms, 2×2×1 k-mesh, 929 s with any restarts, on 60 CPU cores (AMD EPYC)
VASP, r²SCAN, with the density held, after opposite shifts of 0.1 eV on atom 8: 60 atoms, 2×2×1 k-mesh, 602 s with any restarts, on 60 CPU cores (AMD EPYC)
VASP, r²SCAN, with the density held, after opposite shifts of -0.1 eV on atom 8: 60 atoms, 2×2×1 k-mesh, 602 s with any restarts, on 60 CPU cores (AMD EPYC)
VASP, r²SCAN, self-consistent, after opposite shifts of 0.1 eV on atom 8: 60 atoms, 2×2×1 k-mesh, 1626 s with any restarts, on 60 CPU cores (AMD EPYC)
VASP, r²SCAN, self-consistent, after opposite shifts of -0.1 eV on atom 8: 60 atoms, 2×2×1 k-mesh, 1254 s with any restarts, on 60 CPU cores (AMD EPYC)
VASP, HSE06, begun from r²SCAN+U's orbitals: 60 atoms, 1×1×1 k-mesh, 6150 s with any restarts, on 16 CPU cores (AMD EPYC)
```

### Limits

Unless they name another polymorph or the adopted U, these notes are on polymorph S40's runs. The open shells' moments start with some opposed to the others. That need not be the lowest spin order, so gaps in another order or on another k-mesh will differ. There is no spin–orbit coupling, and the atoms are held where r²SCAN+rVV10 put them. The runs leave out rVV10. A U belongs to the projectors on which it acts, here those of VASP's V_sv_GW, and doesn't carry over to another code or another PAW file. The scan has Γ as its only k-point, since HSE06 on a finer mesh hadn't ended in time for polymorph S26, whose cell also has 60 atoms. Its gaps are therefore only spacings of levels. The net moment is fractional in HSE06 (17.54 μB) and rises smoothly with U (16.00 to 18.64), so levels are partly filled, and the runs are matched as a metal's. With no U, V's mean moment is 1.897 μB at Γ alone and 1.895 in the response's ground state, on 2×2×1. But there both have a whole 16 μB, and the response's ground state has a gap of 0.12 eV, so this doesn't test the mesh at the match, where the filling hangs on single levels at Γ. The scan reaches HSE06's net moment only at about 2.9 eV, against 1.74 by V's moment, so the match is less sure than its error. Only the atoms named were shifted. Any other kind of site may answer differently, which the errors leave out. A matched U is a fit to HSE06, and the linear response's is a curvature of r²SCAN's energy, so the two need not agree, and neither's error covers their difference. The response is from one cell only, whose size is untested, for V (atom 8). In polymorph S40 the density may not have wholly settled when the energy had: its last printed residual, rms(c), is 0.036 in HSE06 and up to 0.0085 in the scan. The errors leave out what that does to the moments and gaps. The adopted U was fixed earlier, on the structure of polymorph S1, and can differ from this state's.

## Charges and bonding of SrVPo3 in polymorph S40

It is one ordered structure, in space group P1.

Bader's analysis divides space at the surfaces across which the electron density has no gradient, so that each nucleus has a basin. The basins were found in the density of all electrons, rebuilt from the projector-augmented waves, with the weights of Yu and Trinkle in critic2. The smooth valence density was then added up in them, since a grid can't resolve the cusps at the nuclei.

The cell has 60 atoms, and these vectors in Å, which fix the axes x, y and z and all fractional coordinates: a₁ = (9.5106, 0.0000, 0.0000); a₂ = (-4.4776, 13.5840, 0.0000); a₃ = (-0.0717, -0.2278, 15.1805). The density is that of r²SCAN+rVV10 in VASP at 600 eV, on a 2×2×1 mesh of k-points, and is tabulated on a grid of 144×216×240 points. A Hubbard U − J of 2.2 eV on the d shell of V is added, as calculated in VASP for this composition, chosen within the range tried to match HSE06's moment, and the structure is kept as it was relaxed, without a U and with the relaxation's own spins. The spins are in the lowest collinear order that was found for a cell of 60 atoms, with opposed sublattices.

```
       N       E                     dE             d eps       ncg     rms          rms(c)
DAV:   1     0.332253111013E+05    0.33225E+05   -0.35512E+05 11850   0.501E+03
DAV:   2     0.105096514211E+05   -0.22716E+05   -0.21680E+05 10830   0.223E+03
DAV:   3     0.830994570191E+03   -0.96787E+04   -0.94682E+04 13245   0.102E+03
DAV:   4    -0.216744882410E+04   -0.29984E+04   -0.28985E+04 16680   0.658E+02
DAV:   5    -0.273986911277E+04   -0.57242E+03   -0.54526E+03 16800   0.287E+02
DAV:   6    -0.284924238015E+04   -0.10937E+03   -0.10553E+03 16800   0.136E+02    0.227E+02
DAV:   7    -0.253765071328E+04    0.31159E+03   -0.49423E+02 13920   0.957E+01    0.266E+01
DAV:   8    -0.255672118799E+04   -0.19070E+02   -0.17889E+02 16650   0.527E+01    0.365E+01
DAV:   9    -0.256141608957E+04   -0.46949E+01   -0.54921E+01 16470   0.287E+01    0.346E+01
DAV:  10    -0.256618602327E+04   -0.47699E+01   -0.30057E+01 15630   0.220E+01    0.200E+01
DAV:  11    -0.256662932117E+04   -0.44330E+00   -0.10857E+01 15945   0.958E+00    0.175E+01
DAV:  12    -0.256745155809E+04   -0.82224E+00   -0.90122E+00 15585   0.947E+00    0.680E+00
DAV:  13    -0.256817555465E+04   -0.72400E+00   -0.48465E+00 15780   0.640E+00    0.511E+00
DAV:  14    -0.256847403715E+04   -0.29848E+00   -0.14160E+00 15450   0.433E+00    0.357E+00
DAV:  15    -0.256862555810E+04   -0.15152E+00   -0.63883E-01 15510   0.287E+00    0.208E+00
DAV:  16    -0.256868188054E+04   -0.56322E-01   -0.32516E-01 15690   0.250E+00    0.120E+00
DAV:  17    -0.256871223644E+04   -0.30356E-01   -0.11174E-01 16095   0.119E+00    0.104E+00
DAV:  18    -0.256873585229E+04   -0.23616E-01   -0.69169E-02 13815   0.953E-01    0.844E-01
DAV:  19    -0.256874838072E+04   -0.12528E-01   -0.32012E-02 14805   0.657E-01    0.553E-01
DAV:  20    -0.256875850554E+04   -0.10125E-01   -0.20730E-02 14235   0.513E-01    0.396E-01
DAV:  21    -0.256876764616E+04   -0.91406E-02   -0.20542E-02 14145   0.505E-01    0.425E-01
DAV:  22    -0.256877305084E+04   -0.54047E-02   -0.12552E-02 14235   0.390E-01    0.313E-01
DAV:  23    -0.256877871544E+04   -0.56646E-02   -0.16999E-02 13635   0.501E-01    0.220E-01
DAV:  24    -0.256878154634E+04   -0.28309E-02   -0.94800E-03 14550   0.297E-01    0.205E-01
DAV:  25    -0.256878344267E+04   -0.18963E-02   -0.46240E-03 10860   0.225E-01    0.185E-01
DAV:  26    -0.256878523550E+04   -0.17928E-02   -0.43552E-03 11595   0.211E-01    0.185E-01
DAV:  27    -0.256878689412E+04   -0.16586E-02   -0.36744E-03 11145   0.202E-01    0.151E-01
DAV:  28    -0.256878891922E+04   -0.20251E-02   -0.55851E-03 12300   0.265E-01    0.135E-01
DAV:  29    -0.256879054903E+04   -0.16298E-02   -0.48553E-03 11670   0.216E-01    0.133E-01
DAV:  30    -0.256879167880E+04   -0.11298E-02   -0.28277E-03 11985   0.155E-01    0.129E-01
DAV:  31    -0.256879310719E+04   -0.14284E-02   -0.38733E-03 11160   0.186E-01    0.120E-01
DAV:  32    -0.256879483311E+04   -0.17259E-02   -0.66100E-03 12090   0.265E-01    0.108E-01
DAV:  33    -0.256879634181E+04   -0.15087E-02   -0.58731E-03 12420   0.230E-01    0.100E-01
DAV:  34    -0.256879773014E+04   -0.13883E-02   -0.66075E-03 11970   0.256E-01    0.913E-02
DAV:  35    -0.256879886507E+04   -0.11349E-02   -0.48800E-03 12465   0.194E-01    0.876E-02
DAV:  36    -0.256879979184E+04   -0.92677E-03   -0.63701E-03 12225   0.262E-01    0.769E-02
DAV:  37    -0.256880038060E+04   -0.58876E-03   -0.29382E-03 11700   0.164E-01    0.654E-02
DAV:  38    -0.256880091879E+04   -0.53819E-03   -0.32633E-03 10650   0.222E-01    0.510E-02
DAV:  39    -0.256880142869E+04   -0.50990E-03   -0.33260E-03 10875   0.144E-01    0.457E-02
DAV:  40    -0.256880170902E+04   -0.28033E-03   -0.10895E-03 10920   0.974E-02    0.369E-02
DAV:  41    -0.256880191776E+04   -0.20874E-03   -0.13448E-03 10365   0.105E-01    0.311E-02
DAV:  42    -0.256880203223E+04   -0.11447E-03   -0.17841E-03 10620   0.146E-01    0.251E-02
DAV:  43    -0.256880218501E+04   -0.15278E-03   -0.72087E-04 10365   0.809E-02    0.196E-02
DAV:  44    -0.256880221273E+04   -0.27715E-04   -0.17854E-04  8340   0.461E-02    0.180E-02
DAV:  45    -0.256880224601E+04   -0.33284E-04   -0.36105E-04  9270   0.723E-02    0.141E-02
DAV:  46    -0.256880227438E+04   -0.28370E-04   -0.14530E-04  8445   0.454E-02    0.126E-02
DAV:  47    -0.256880229455E+04   -0.20163E-04   -0.10484E-04  8055   0.444E-02    0.906E-03
DAV:  48    -0.256880230995E+04   -0.15406E-04   -0.94985E-05  8385   0.299E-02
   1 F= -.25688023E+04 E0= -.25687989E+04  d E =-.691306E-02  mag=    -3.9874
```

This is critic2's table, with the atoms in order of atomic number. Volumes are in bohr³, each of 0.14818 Å³. The last column has the valence electrons in each basin, and the columns cp, ncp and mult, which label the sites, aren't used. Nor are Pop and Lap, the sums of the whole density and its Laplacian, which the cusps spoil.

```
* Integrated atomic properties
# Integrable properties 1 to 4
# Id   cp   ncp   Name  Z   mult     Volume            Pop             Lap          electrons
  1    1    1      V    23  --   9.34367534E+01  2.18700005E+01  9.69678573E-01  1.19868757E+01
  2    2    2      V    23  --   9.24795307E+01  2.17440536E+01  1.20817550E+00  1.19634998E+01
  3    3    3      V    23  --   9.97163428E+01  2.17109675E+01 -3.63793003E+00  1.20811534E+01
  4    4    4      V    23  --   1.02218723E+02  2.11404702E+01  1.31005748E+00  1.20393272E+01
  5    5    5      V    23  --   9.62121369E+01  2.18479337E+01 -8.47546804E-01  1.19416405E+01
  6    6    6      V    23  --   9.53772275E+01  2.14095703E+01  1.44539042E+00  1.19195497E+01
  7    7    7      V    23  --   1.02720973E+02  2.08793989E+01  3.41357747E+00  1.18980215E+01
  8    8    8      V    23  --   9.85459691E+01  2.14361550E+01  1.03816645E+00  1.21154283E+01
  9    9    9      V    23  --   9.19638337E+01  2.14569891E+01  2.67150437E+00  1.19959868E+01
  10   10   10     V    23  --   9.84078783E+01  2.55432291E+01 -1.15939680E+00  1.21382077E+01
  11   11   11     V    23  --   9.41600539E+01  2.13880020E+01  7.29785354E+00  1.20312099E+01
  12   12   12     V    23  --   9.26006092E+01  2.11089522E+01  3.15852543E+00  1.19402850E+01
  13   13   13     Sr   38  --   1.38906479E+02  3.52104891E+01  1.08000237E-01  8.58269095E+00
  14   14   14     Sr   38  --   1.46971636E+02  3.59284929E+01 -4.74847099E-01  8.54908728E+00
  15   15   15     Sr   38  --   1.42769120E+02  3.56775442E+01 -3.84881896E-02  8.55641289E+00
  16   16   16     Sr   38  --   1.37676881E+02  3.59282820E+01  8.02753792E-01  8.57820369E+00
  17   17   17     Sr   38  --   1.44582628E+02  3.58988053E+01 -1.84106289E-01  8.56638158E+00
  18   18   18     Sr   38  --   1.39792817E+02  3.50188914E+01  2.87170454E-01  8.56973737E+00
  19   19   19     Sr   38  --   1.39921352E+02  3.50749530E+01 -8.69448509E-01  8.56367454E+00
  20   20   20     Sr   38  --   1.44734824E+02  3.92476790E+01  6.56256711E-01  8.55129377E+00
  21   21   21     Sr   38  --   1.37688733E+02  3.51412360E+01  3.78269279E-01  8.58191599E+00
  22   22   22     Sr   38  --   1.38479739E+02  3.49825100E+01 -1.25532981E+00  8.58340301E+00
  23   23   23     Sr   38  --   1.38586122E+02  3.50075367E+01 -3.01839803E-01  8.57342331E+00
  24   24   24     Sr   38  --   1.39835106E+02  3.74801688E+01 -1.90983065E+00  8.56841272E+00
  25   25   25     Po   84  --   2.70114243E+02  8.42187494E+01 -2.76353691E+00  1.84392878E+01
  26   26   26     Po   84  --   2.66508934E+02  8.05638499E+01  1.63115825E+00  1.84558905E+01
  27   27   27     Po   84  --   3.00847287E+02  9.33534139E+01  3.67379480E+00  1.87399583E+01
  28   28   28     Po   84  --   2.57310087E+02  8.40732177E+01 -1.96607165E+00  1.87855382E+01
  29   29   29     Po   84  --   3.03990782E+02  7.97025704E+01 -2.39352486E+00  1.88311722E+01
  30   30   30     Po   84  --   2.74332432E+02  8.02821490E+01 -1.42074762E+00  1.87933568E+01
  31   31   31     Po   84  --   3.04073109E+02  8.31121620E+01 -1.12470475E+00  1.91321247E+01
  32   32   32     Po   84  --   3.33471317E+02  8.25323053E+01  2.91397968E-01  1.91390718E+01
  33   33   33     Po   84  --   3.49498362E+02  9.14013611E+01 -9.80147803E+00  1.91943694E+01
  34   34   34     Po   84  --   3.19489129E+02  8.79573197E+01  1.07358794E+01  1.91742345E+01
  35   35   35     Po   84  --   2.74420272E+02  8.56937199E+01  3.91289087E+00  1.84437385E+01
  36   36   36     Po   84  --   2.64322980E+02  8.23242121E+01 -1.36785127E+00  1.84576965E+01
  37   37   37     Po   84  --   2.64775692E+02  8.08910609E+01  6.35212668E-01  1.84624473E+01
  38   38   38     Po   84  --   2.66702212E+02  8.08556681E+01  6.19075901E-01  1.84898295E+01
  39   39   39     Po   84  --   2.69773401E+02  8.34612749E+01 -4.66591153E+00  1.88888952E+01
  40   40   40     Po   84  --   2.97216682E+02  8.27148271E+01 -4.42786044E+00  1.88089098E+01
  41   41   41     Po   84  --   2.51621849E+02  8.01614380E+01  3.75753873E+00  1.88320779E+01
  42   42   42     Po   84  --   2.75600180E+02  7.92839988E+01 -7.94018354E-01  1.86738249E+01
  43   43   43     Po   84  --   3.42137558E+02  8.03541111E+01 -3.71052160E-01  1.91667158E+01
  44   44   44     Po   84  --   3.09600018E+02  8.26237733E+01 -3.22390117E+00  1.90864228E+01
  45   45   45     Po   84  --   3.30798090E+02  8.84638774E+01  6.75786047E+00  1.91877003E+01
  46   46   46     Po   84  --   3.51847321E+02  7.89295720E+01 -4.73808071E+00  1.92141580E+01
  47   47   47     Po   84  --   2.69834369E+02  8.51133945E+01  1.29437426E+00  1.84919048E+01
  48   48   48     Po   84  --   2.72704570E+02  7.80255241E+01 -1.77499488E+00  1.84559954E+01
  49   49   49     Po   84  --   2.63717395E+02  8.02952125E+01 -7.88582138E-01  1.85161330E+01
  50   50   50     Po   84  --   2.59815658E+02  7.77343352E+01 -6.95351771E-01  1.84363730E+01
  51   51   51     Po   84  --   2.66634631E+02  7.99159423E+01  9.56792151E-01  1.88410923E+01
  52   52   52     Po   84  --   2.81281695E+02  8.78961962E+01 -2.21300149E+00  1.88926952E+01
  53   53   53     Po   84  --   2.36609758E+02  8.29935279E+01 -3.91439218E+00  1.87483960E+01
  54   54   54     Po   84  --   2.63473843E+02  8.61380765E+01 -1.00377939E+00  1.88473638E+01
  55   55   55     Po   84  --   3.12710050E+02  7.80995445E+01  3.17489351E+00  1.91501053E+01
  56   56   56     Po   84  --   3.24600666E+02  7.98244557E+01  3.57169180E-01  1.91150237E+01
  57   57   57     Po   84  --   3.10270912E+02  8.39597206E+01  5.56356204E+00  1.91472581E+01
  58   58   58     Po   84  --   3.14814557E+02  8.36688009E+01 -7.46780720E+00  1.91459050E+01
  59   59   59     Po   84  --   2.64725219E+02  8.48718854E+01  7.23685969E-01  1.84764263E+01
  60   60   60     Po   84  --   2.67389317E+02  8.25963111E+01 -1.23525338E+00  1.84620885E+01
------------------------------------------------------------------------------------------------
  Sum                            1.32348200E+04  3.67621987E+03 -1.03697939E-10  9.24000004E+02
```

critic2 took 26.0 s, reading the grids included, with 16 threads (AMD EPYC).

The basins hold 924.000 of the cell's 924 valence electrons, and fill 1961.20 of its 1961.20 Å³. An atom's charge is the valence count that the calculation gives it, less the electrons N in its basin. Its radius is that of a sphere of the basin's volume.

The moments are sums of VASP's spin density in soft-edged spheres round the atoms, as large as can be without overlapping (radii V 1.18 Å, Po 1.23 Å). They miss the spin between the spheres, so they can lie below VASP's projected moments.

| Site | Atoms | Fractional position | Valence | N | Charge (e) | Volume (Å³) | Radius (Å) | Moment in a sphere (μB) |
| --- | --- | --- | --- | --- | --- | --- | --- | --- |
| Sr1 | 1 | 0.819 0.895 0.811 | 10 | 8.583 | +1.417 | 20.58 | 1.70 | 0.00 |
| Sr2 | 1 | 0.327 0.901 0.792 | 10 | 8.549 | +1.451 | 21.78 | 1.73 | 0.00 |
| Sr3 | 1 | 0.659 0.068 0.178 | 10 | 8.556 | +1.444 | 21.16 | 1.72 | 0.00 |
| Sr4 | 1 | 0.488 0.736 0.170 | 10 | 8.578 | +1.422 | 20.40 | 1.70 | 0.00 |
| Sr5 | 1 | 0.503 0.227 0.801 | 10 | 8.566 | +1.434 | 21.42 | 1.72 | 0.00 |
| Sr6 | 1 | 0.979 0.224 0.806 | 10 | 8.570 | +1.430 | 20.72 | 1.70 | 0.00 |
| Sr7 | 1 | 0.334 0.401 0.173 | 10 | 8.564 | +1.436 | 20.73 | 1.70 | 0.00 |
| Sr8 | 1 | 0.158 0.064 0.175 | 10 | 8.551 | +1.449 | 21.45 | 1.72 | 0.00 |
| Sr9 | 1 | 0.154 0.563 0.816 | 10 | 8.582 | +1.418 | 20.40 | 1.70 | 0.00 |
| Sr10 | 1 | 0.649 0.558 0.815 | 10 | 8.583 | +1.417 | 20.52 | 1.70 | +0.01 |
| Sr11 | 1 | 0.995 0.738 0.173 | 10 | 8.573 | +1.427 | 20.54 | 1.70 | 0.00 |
| Sr12 | 1 | 0.818 0.397 0.175 | 10 | 8.568 | +1.432 | 20.72 | 1.70 | -0.01 |
| V1 | 1 | 0.032 0.888 0.570 | 13 | 11.987 | +1.013 | 13.85 | 1.49 | +2.41 |
| V2 | 1 | 0.876 0.056 0.577 | 13 | 11.963 | +1.037 | 13.70 | 1.48 | -2.29 |
| V3 | 1 | 0.252 0.769 0.390 | 13 | 12.081 | +0.919 | 14.78 | 1.52 | +2.20 |
| V4 | 1 | 0.552 0.325 0.410 | 13 | 12.039 | +0.961 | 15.15 | 1.53 | +2.19 |
| V5 | 1 | 0.737 0.389 0.568 | 13 | 11.942 | +1.058 | 14.26 | 1.50 | +2.26 |
| V6 | 1 | 0.405 0.408 0.577 | 13 | 11.919 | +1.081 | 14.13 | 1.50 | -2.22 |
| V7 | 1 | 0.956 0.187 0.410 | 13 | 11.898 | +1.102 | 15.22 | 1.54 | -2.23 |
| V8 | 1 | 0.216 0.581 0.422 | 13 | 12.115 | +0.885 | 14.60 | 1.52 | -2.26 |
| V9 | 1 | 0.412 0.716 0.572 | 13 | 11.996 | +1.004 | 13.63 | 1.48 | +2.21 |
| V10 | 1 | 0.125 0.699 0.553 | 13 | 12.138 | +0.862 | 14.58 | 1.52 | -2.12 |
| V11 | 1 | 0.627 0.516 0.413 | 13 | 12.031 | +0.969 | 13.95 | 1.49 | -2.26 |
| V12 | 1 | 0.835 0.914 0.414 | 13 | 11.940 | +1.060 | 13.72 | 1.49 | -2.25 |
| Po1 | 1 | 0.074 0.898 0.984 | 18 | 18.439 | -0.439 | 40.03 | 2.12 | -0.01 |
| Po2 | 1 | 0.240 0.737 0.991 | 18 | 18.456 | -0.456 | 39.49 | 2.11 | -0.01 |
| Po3 | 1 | 0.680 0.055 0.430 | 18 | 18.740 | -0.740 | 44.58 | 2.20 | +0.12 |
| Po4 | 1 | 0.523 0.698 0.404 | 18 | 18.785 | -0.785 | 38.13 | 2.09 | -0.06 |
| Po5 | 1 | 0.482 0.232 0.569 | 18 | 18.831 | -0.831 | 45.05 | 2.21 | -0.05 |
| Po6 | 1 | 0.333 0.887 0.543 | 18 | 18.793 | -0.793 | 40.65 | 2.13 | -0.05 |
| Po7 | 1 | 0.481 0.724 0.754 | 18 | 19.132 | -1.132 | 45.06 | 2.21 | -0.03 |
| Po8 | 1 | 0.667 0.060 0.723 | 18 | 19.139 | -1.139 | 49.42 | 2.28 | -0.01 |
| Po9 | 1 | 0.327 0.902 0.251 | 18 | 19.194 | -1.194 | 51.79 | 2.31 | -0.03 |
| Po10 | 1 | 0.821 0.899 0.232 | 18 | 19.174 | -1.174 | 47.34 | 2.24 | +0.04 |
| Po11 | 1 | 0.408 0.063 0.988 | 18 | 18.444 | -0.444 | 40.66 | 2.13 | -0.01 |
| Po12 | 1 | 0.570 0.899 0.985 | 18 | 18.458 | -0.458 | 39.17 | 2.11 | 0.00 |
| Po13 | 1 | 0.740 0.231 0.991 | 18 | 18.462 | -0.462 | 39.24 | 2.11 | -0.01 |
| Po14 | 1 | 0.903 0.061 0.994 | 18 | 18.490 | -0.490 | 39.52 | 2.11 | +0.01 |
| Po15 | 1 | 0.311 0.402 0.402 | 18 | 18.889 | -0.889 | 39.98 | 2.12 | +0.07 |
| Po16 | 1 | 0.105 0.052 0.444 | 18 | 18.809 | -0.809 | 44.04 | 2.19 | +0.09 |
| Po17 | 1 | 0.202 0.531 0.598 | 18 | 18.832 | -0.832 | 37.29 | 2.07 | +0.06 |
| Po18 | 1 | 0.961 0.268 0.574 | 18 | 18.674 | -0.674 | 40.84 | 2.14 | +0.19 |
| Po19 | 1 | 0.119 0.054 0.709 | 18 | 19.167 | -1.167 | 50.70 | 2.30 | +0.02 |
| Po20 | 1 | 0.319 0.386 0.753 | 18 | 19.086 | -1.086 | 45.88 | 2.22 | +0.08 |
| Po21 | 1 | 0.999 0.235 0.237 | 18 | 19.188 | -1.188 | 49.02 | 2.27 | +0.05 |
| Po22 | 1 | 0.488 0.229 0.247 | 18 | 19.214 | -1.214 | 52.14 | 2.32 | -0.03 |
| Po23 | 1 | 0.072 0.398 0.996 | 18 | 18.492 | -0.492 | 39.99 | 2.12 | 0.00 |
| Po24 | 1 | 0.238 0.225 0.985 | 18 | 18.456 | -0.456 | 40.41 | 2.13 | 0.00 |
| Po25 | 1 | 0.408 0.562 0.991 | 18 | 18.516 | -0.516 | 39.08 | 2.11 | +0.01 |
| Po26 | 1 | 0.572 0.392 0.990 | 18 | 18.436 | -0.436 | 38.50 | 2.09 | -0.01 |
| Po27 | 1 | 0.953 0.743 0.420 | 18 | 18.841 | -0.841 | 39.51 | 2.11 | -0.01 |
| Po28 | 1 | 0.859 0.430 0.404 | 18 | 18.893 | -0.893 | 41.68 | 2.15 | -0.01 |
| Po29 | 1 | 0.732 0.856 0.583 | 18 | 18.748 | -0.748 | 35.06 | 2.03 | +0.01 |
| Po30 | 1 | 0.660 0.564 0.590 | 18 | 18.847 | -0.847 | 39.04 | 2.10 | +0.07 |
| Po31 | 1 | 0.823 0.400 0.748 | 18 | 19.150 | -1.150 | 46.34 | 2.23 | -0.04 |
| Po32 | 1 | 0.002 0.734 0.713 | 18 | 19.115 | -1.115 | 48.10 | 2.26 | +0.06 |
| Po33 | 1 | 0.664 0.569 0.233 | 18 | 19.147 | -1.147 | 45.98 | 2.22 | +0.03 |
| Po34 | 1 | 0.165 0.579 0.241 | 18 | 19.146 | -1.146 | 46.65 | 2.23 | +0.01 |
| Po35 | 1 | 0.741 0.731 0.992 | 18 | 18.476 | -0.476 | 39.23 | 2.11 | 0.00 |
| Po36 | 1 | 0.905 0.567 0.991 | 18 | 18.462 | -0.462 | 39.62 | 2.11 | -0.01 |

For an error bar the charges were found again in r²SCAN+U with lighter settings: 500 eV, a 1×1×1 mesh, a grid of 120×180×180 points and no rVV10.

```
* Integrated atomic properties
# Integrable properties 1 to 4
# Id   cp   ncp   Name  Z   mult     Volume            Pop             Lap          electrons
  1    1    1      V    23  --   9.33329729E+01  2.17140898E+01  1.72518344E+01  1.19764632E+01
  2    2    2      V    23  --   9.17820609E+01  2.86906250E+01 -3.04181329E+00  1.19367923E+01
  3    3    3      V    23  --   9.88121349E+01  2.24053323E+01  6.01009711E+00  1.20628099E+01
  4    4    4      V    23  --   1.00881206E+02  2.11168929E+01 -4.10201423E+00  1.20244499E+01
  5    5    5      V    23  --   9.57693771E+01  2.09300618E+01  6.88676843E-01  1.19358734E+01
  6    6    6      V    23  --   9.47556870E+01  2.09536373E+01  1.59397072E+00  1.19115084E+01
  7    7    7      V    23  --   1.01894880E+02  2.21936500E+01 -1.72199556E+00  1.18890514E+01
  8    8    8      V    23  --   9.82503035E+01  2.21441957E+01  4.26655475E-01  1.21139975E+01
  9    9    9      V    23  --   9.15798498E+01  2.17443345E+01  4.58985055E-01  1.19810482E+01
  10   10   10     V    23  --   9.86186367E+01  2.15677535E+01 -9.07932520E-01  1.21489839E+01
  11   11   11     V    23  --   9.39037896E+01  2.13124947E+01 -2.04523485E+00  1.20260331E+01
  12   12   12     V    23  --   9.20579130E+01  2.06625655E+01  5.74716294E-01  1.19250489E+01
  13   13   13     Sr   38  --   1.38580758E+02  4.12194808E+01  1.23744433E-01  8.57841694E+00
  14   14   14     Sr   38  --   1.46909682E+02  3.48738237E+01 -4.84947106E-01  8.54430154E+00
  15   15   15     Sr   38  --   1.42787487E+02  4.58200692E+01  2.79918929E+00  8.55118241E+00
  16   16   16     Sr   38  --   1.37599868E+02  3.48203953E+01  3.71743213E-01  8.57311708E+00
  17   17   17     Sr   38  --   1.44523838E+02  3.55274842E+01  5.89253264E-01  8.56297573E+00
  18   18   18     Sr   38  --   1.39617300E+02  3.50479357E+01  8.32854735E-01  8.56466286E+00
  19   19   19     Sr   38  --   1.39721520E+02  3.95366355E+01 -5.19190134E-01  8.55655647E+00
  20   20   20     Sr   38  --   1.44924241E+02  3.48232124E+01  7.03459644E-01  8.54678886E+00
  21   21   21     Sr   38  --   1.37497623E+02  3.49603336E+01 -2.28278449E-01  8.57719866E+00
  22   22   22     Sr   38  --   1.38272360E+02  3.49473154E+01  5.67977717E-01  8.57808287E+00
  23   23   23     Sr   38  --   1.38471087E+02  3.50750809E+01  7.76690257E-01  8.56753230E+00
  24   24   24     Sr   38  --   1.39650992E+02  3.48392067E+01 -1.52360885E-02  8.56234568E+00
  25   25   25     Po   84  --   2.70074194E+02  8.45909402E+01 -6.36036434E+00  1.84363713E+01
  26   26   26     Po   84  --   2.66466518E+02  7.80452167E+01  2.19266873E+00  1.84542868E+01
  27   27   27     Po   84  --   3.00515939E+02  7.82858042E+01  3.62260633E+00  1.87368317E+01
  28   28   28     Po   84  --   2.57902365E+02  8.12121639E+01 -3.85893974E+00  1.87922568E+01
  29   29   29     Po   84  --   3.04714815E+02  7.80003541E+01 -7.69366817E-01  1.88332066E+01
  30   30   30     Po   84  --   2.76079766E+02  7.87684925E+01 -6.39560405E+00  1.88207191E+01
  31   31   31     Po   84  --   3.03566260E+02  7.83845920E+01 -2.98709183E-01  1.91303025E+01
  32   32   32     Po   84  --   3.32740765E+02  8.90833946E+01  3.26861105E+00  1.91295528E+01
  33   33   33     Po   84  --   3.49521474E+02  8.77208551E+01 -6.52728115E+00  1.91980994E+01
  34   34   34     Po   84  --   3.18311002E+02  8.05640595E+01  1.83875276E+00  1.91581916E+01
  35   35   35     Po   84  --   2.74063904E+02  8.01319907E+01  4.97965968E-03  1.84280394E+01
  36   36   36     Po   84  --   2.65303100E+02  7.75486994E+01 -9.97946515E-01  1.84806206E+01
  37   37   37     Po   84  --   2.65156678E+02  7.83383442E+01  2.96040647E-01  1.84705531E+01
  38   38   38     Po   84  --   2.67673537E+02  8.33627764E+01  4.09294808E+00  1.85153702E+01
  39   39   39     Po   84  --   2.70529461E+02  7.79615765E+01  4.64953158E-01  1.89027434E+01
  40   40   40     Po   84  --   2.96967514E+02  7.84363570E+01  1.48194785E-01  1.88036352E+01
  41   41   41     Po   84  --   2.52231250E+02  7.76402871E+01  5.20287712E-02  1.88484161E+01
  42   42   42     Po   84  --   2.76913720E+02  8.05109307E+01 -2.65011121E-01  1.86978150E+01
  43   43   43     Po   84  --   3.41432725E+02  7.81706849E+01 -4.82366268E+00  1.91579531E+01
  44   44   44     Po   84  --   3.09412066E+02  7.80123748E+01  2.10807938E+00  1.90872118E+01
  45   45   45     Po   84  --   3.30443661E+02  7.85824386E+01  4.23444429E+00  1.91851640E+01
  46   46   46     Po   84  --   3.52230757E+02  7.79748843E+01 -2.10015450E+00  1.92205610E+01
  47   47   47     Po   84  --   2.70945459E+02  7.91811652E+01  7.53218767E-01  1.85180689E+01
  48   48   48     Po   84  --   2.73096758E+02  7.74013104E+01 -5.24438358E-02  1.84628315E+01
  49   49   49     Po   84  --   2.64376448E+02  7.85134137E+01  3.59695056E-01  1.85345480E+01
  50   50   50     Po   84  --   2.59893569E+02  7.75387099E+01  1.47344342E-02  1.84361556E+01
  51   51   51     Po   84  --   2.67597171E+02  7.77864442E+01 -1.51848922E+00  1.88584912E+01
  52   52   52     Po   84  --   2.81962639E+02  7.82743875E+01  3.29844678E+00  1.88933125E+01
  53   53   53     Po   84  --   2.37314812E+02  1.08176369E+02 -6.22565499E+00  1.87643742E+01
  54   54   54     Po   84  --   2.63170196E+02  7.88085642E+01 -3.39847636E+00  1.88371594E+01
  55   55   55     Po   84  --   3.12331598E+02  8.00023585E+01  4.67077169E-01  1.91428514E+01
  56   56   56     Po   84  --   3.24978607E+02  8.00010845E+01 -6.58560269E-01  1.91302962E+01
  57   57   57     Po   84  --   3.09715630E+02  7.82673073E+01  2.34539524E+00  1.91473851E+01
  58   58   58     Po   84  --   3.14391033E+02  7.92758169E+01 -4.20596227E+00  1.91483310E+01
  59   59   59     Po   84  --   2.65465913E+02  7.80139813E+01 -3.69585051E-01  1.84919200E+01
  60   60   60     Po   84  --   2.67133172E+02  7.72611239E+01 -1.43986916E+00  1.84511630E+01
------------------------------------------------------------------------------------------------
  Sum                            1.32348200E+04  3.59675586E+03 -4.37723191E-11  9.24000011E+02
```

critic2 took 15.6 s, reading the grids included, with 16 threads (AMD EPYC).

Then they were found with those settings in the hybrid HSE06, with no U.

```
       N       E                     dE             d eps       ncg     rms          rms(c)
DAV:   1    -0.413114604824E+03   -0.41311E+03   -0.14398E+01  2940   0.118E+01    0.737E+00
DAV:   2    -0.413324561282E+03   -0.20996E+00   -0.11558E+00  4050   0.464E+00    0.157E+01
DAV:   3    -0.413338083270E+03   -0.13522E-01   -0.14351E-01  2820   0.159E+00    0.149E+01
DAV:   4    -0.413337249361E+03    0.83391E-03   -0.40523E-02  2700   0.873E-01    0.127E+01
DAV:   5    -0.413337385530E+03   -0.13617E-03   -0.19133E-02  2100   0.577E-01    0.102E+01
DAV:   6    -0.413338145578E+03   -0.76005E-03   -0.10513E-02  1890   0.523E-01    0.773E+00
DAV:   7    -0.413338863166E+03   -0.71759E-03   -0.70158E-03  1710   0.433E-01    0.594E+00
DAV:   8    -0.413339495563E+03   -0.63240E-03   -0.48653E-03  1560   0.384E-01    0.452E+00
DAV:   9    -0.413340197911E+03   -0.70235E-03   -0.55240E-03  1560   0.322E-01    0.343E+00
DAV:  10    -0.413340845912E+03   -0.64800E-03   -0.40452E-03  1650   0.309E-01    0.262E+00
DAV:  11    -0.413341265846E+03   -0.41993E-03   -0.20175E-03  1440   0.258E-01    0.200E+00
DAV:  12    -0.413341600106E+03   -0.33426E-03   -0.20762E-03  1440   0.256E-01    0.152E+00
DAV:  13    -0.413341860561E+03   -0.26046E-03   -0.16161E-03  1350   0.233E-01    0.117E+00
DAV:  14    -0.413342124878E+03   -0.26432E-03   -0.19665E-03  1440   0.224E-01
   1 F= -.41334212E+03 E0= -.41334212E+03  d E =-.532024E-08  mag=    -4.0000
```

```
* Integrated atomic properties
# Integrable properties 1 to 4
# Id   cp   ncp   Name  Z   mult     Volume            Pop             Lap          electrons
  1    1    1      V    23  --   9.59775113E+01  2.17800593E+01  1.77862889E+01  1.20421329E+01
  2    2    2      V    23  --   9.42459130E+01  2.87515542E+01 -3.10817732E+00  1.19980684E+01
  3    3    3      V    23  --   1.01000036E+02  2.24534751E+01  7.69189274E+00  1.21107824E+01
  4    4    4      V    23  --   1.02896641E+02  2.11646185E+01 -3.72885559E+00  1.20718329E+01
  5    5    5      V    23  --   9.79770217E+01  2.09833479E+01  1.60615573E+00  1.19887903E+01
  6    6    6      V    23  --   9.68957056E+01  2.10045959E+01  1.34637672E+00  1.19624945E+01
  7    7    7      V    23  --   1.03975995E+02  2.22403725E+01 -1.75934594E+00  1.19357710E+01
  8    8    8      V    23  --   9.98675054E+01  2.21829598E+01 -8.01653815E-01  1.21529174E+01
  9    9    9      V    23  --   9.34178096E+01  2.17903575E+01  3.99116150E-01  1.20268789E+01
  10   10   10     V    23  --   1.00209766E+02  2.16110427E+01 -7.14329469E-01  1.21923329E+01
  11   11   11     V    23  --   9.61029813E+01  2.13704834E+01 -2.33054813E+00  1.20837390E+01
  12   12   12     V    23  --   9.41821303E+01  2.07120657E+01  9.94163042E-01  1.19751137E+01
  13   13   13     Sr   38  --   1.38559294E+02  4.12249209E+01 -6.67801375E-02  8.58399861E+00
  14   14   14     Sr   38  --   1.46865001E+02  3.48776725E+01 -2.46232805E-01  8.54832335E+00
  15   15   15     Sr   38  --   1.42767080E+02  4.58247709E+01  2.33478929E+00  8.55612765E+00
  16   16   16     Sr   38  --   1.37565348E+02  3.48257160E+01  3.64733089E-01  8.57853778E+00
  17   17   17     Sr   38  --   1.44530871E+02  3.55329667E+01  5.04948240E-01  8.56831970E+00
  18   18   18     Sr   38  --   1.39592696E+02  3.50533541E+01  9.81517844E-01  8.56997837E+00
  19   19   19     Sr   38  --   1.39688315E+02  3.95411862E+01 -7.07906594E-01  8.56116508E+00
  20   20   20     Sr   38  --   1.44902453E+02  3.48281077E+01  5.93417090E-01  8.55171977E+00
  21   21   21     Sr   38  --   1.37534369E+02  3.49661194E+01 -1.66498178E-01  8.58291990E+00
  22   22   22     Sr   38  --   1.38291596E+02  3.49530556E+01  6.71575373E-01  8.58366443E+00
  23   23   23     Sr   38  --   1.38481166E+02  3.50802208E+01  6.86567113E-01  8.57295386E+00
  24   24   24     Sr   38  --   1.39610644E+02  3.48442117E+01 -5.82804803E-02  8.56736054E+00
  25   25   25     Po   84  --   2.70217771E+02  8.45898974E+01 -6.19335854E+00  1.84352721E+01
  26   26   26     Po   84  --   2.66676422E+02  7.80452263E+01  2.13238545E+00  1.84541405E+01
  27   27   27     Po   84  --   2.98414096E+02  7.82363055E+01  4.07864960E+00  1.86893267E+01
  28   28   28     Po   84  --   2.56125456E+02  8.11642053E+01 -6.08122987E+00  1.87446299E+01
  29   29   29     Po   84  --   3.03072119E+02  7.79593402E+01 -7.61437312E-01  1.87922823E+01
  30   30   30     Po   84  --   2.73869057E+02  7.87117216E+01 -4.65387596E+00  1.87650433E+01
  31   31   31     Po   84  --   3.03295639E+02  7.83810393E+01 -3.13500757E-01  1.91262507E+01
  32   32   32     Po   84  --   3.32133253E+02  8.90675749E+01  4.03090446E+00  1.91136303E+01
  33   33   33     Po   84  --   3.49158879E+02  8.77138003E+01 -6.08044522E+00  1.91910695E+01
  34   34   34     Po   84  --   3.17788795E+02  8.05535856E+01  1.36308292E+00  1.91487635E+01
  35   35   35     Po   84  --   2.74211246E+02  8.01286369E+01  8.98066195E-02  1.84246023E+01
  36   36   36     Po   84  --   2.65672040E+02  7.75537039E+01 -8.74328203E-01  1.84854562E+01
  37   37   37     Po   84  --   2.65405151E+02  7.83392948E+01  2.43294867E-01  1.84712982E+01
  38   38   38     Po   84  --   2.68060314E+02  8.33670540E+01  4.37430110E+00  1.85194772E+01
  39   39   39     Po   84  --   2.68765251E+02  7.79156551E+01  9.46104363E-01  1.88569081E+01
  40   40   40     Po   84  --   2.94629311E+02  7.83810876E+01  8.90311218E-02  1.87491391E+01
  41   41   41     Po   84  --   2.50617487E+02  7.76006567E+01 -4.46146190E-02  1.88087048E+01
  42   42   42     Po   84  --   2.75592497E+02  8.04798834E+01 -2.47077911E-01  1.86640048E+01
  43   43   43     Po   84  --   3.40468357E+02  7.81506915E+01 -4.98052960E+00  1.91383654E+01
  44   44   44     Po   84  --   3.09114288E+02  7.80085781E+01  2.09316338E+00  1.90819514E+01
  45   45   45     Po   84  --   3.30008013E+02  7.85754770E+01  4.33815257E+00  1.91777428E+01
  46   46   46     Po   84  --   3.51787146E+02  7.79665377E+01 -1.41145092E+00  1.92120841E+01
  47   47   47     Po   84  --   2.71390101E+02  7.91862041E+01  8.27488083E-01  1.85229026E+01
  48   48   48     Po   84  --   2.73296496E+02  7.74017811E+01  5.82938684E-02  1.84630791E+01
  49   49   49     Po   84  --   2.64684907E+02  7.85160065E+01  4.06612222E-01  1.85368834E+01
  50   50   50     Po   84  --   2.59974073E+02  7.75364294E+01 -2.04201678E-02  1.84337087E+01
  51   51   51     Po   84  --   2.65681661E+02  7.77379520E+01 -1.21540863E+00  1.88106366E+01
  52   52   52     Po   84  --   2.80625425E+02  7.82354546E+01  3.76903534E+00  1.88543129E+01
  53   53   53     Po   84  --   2.35826985E+02  1.08130108E+02 -7.68960654E+00  1.87191781E+01
  54   54   54     Po   84  --   2.61530227E+02  7.87670535E+01 -5.92936506E+00  1.87948815E+01
  55   55   55     Po   84  --   3.11976088E+02  7.99960485E+01  9.46123699E-02  1.91360719E+01
  56   56   56     Po   84  --   3.23708938E+02  7.99723848E+01 -9.89618857E-01  1.91016980E+01
  57   57   57     Po   84  --   3.09450489E+02  7.82623017E+01  2.05432110E+00  1.91420451E+01
  58   58   58     Po   84  --   3.13374472E+02  7.92530732E+01 -4.04989515E+00  1.91261370E+01
  59   59   59     Po   84  --   2.65819055E+02  7.80161433E+01 -2.57747087E-01  1.84938834E+01
  60   60   60     Po   84  --   2.67260693E+02  7.72586675E+01 -1.46826188E+00  1.84485261E+01
------------------------------------------------------------------------------------------------
  Sum                            1.32348200E+04  3.59675680E+03 -1.05646381E-10  9.24000011E+02
```

The error bar is the root of the sum of the squares of the two changes in each element's mean. It covers the settings and the choice between these two functionals, and not the choice of how to divide space.

| Element | First run (e) | Lighter settings (e) | HSE06 (e) | ± |
| --- | --- | --- | --- | --- |
| Sr | +1.431 | +1.436 | +1.431 | 0.007 |
| V | +0.996 | +1.006 | +0.955 | 0.052 |
| Po | -0.809 | -0.814 | -0.795 | 0.019 |

Hirshfeld's rule divides space otherwise. It shares the density at each point among the atoms in proportion to their free, neutral densities, and usually gives smaller charges. Here it was applied to the smooth valence density of the first run.

```
* Integrated atomic properties
# Integrable properties 1 to 4
# Id   cp   ncp   Name  Z   mult     Volume            Pop             Lap          electrons
  1    1    1      V    23  --   1.43930787E+02  2.28907363E+01  8.66274407E-01  1.29892725E+01
  2    2    2      V    23  --   1.44131331E+02  2.27820155E+01  8.63262476E-01  1.29821903E+01
  3    3    3      V    23  --   1.50901361E+02  2.25950303E+01  7.58843220E-01  1.29489350E+01
  4    4    4      V    23  --   1.61044837E+02  2.20410689E+01  7.78252829E-01  1.29226756E+01
  5    5    5      V    23  --   1.52927179E+02  2.28746736E+01  8.53950913E-01  1.29489740E+01
  6    6    6      V    23  --   1.51722862E+02  2.24545602E+01  8.75248066E-01  1.29442538E+01
  7    7    7      V    23  --   1.70384223E+02  2.19182866E+01  8.93690475E-01  1.29167299E+01
  8    8    8      V    23  --   1.45459142E+02  2.22964160E+01  8.08100531E-01  1.29593021E+01
  9    9    9      V    23  --   1.40511654E+02  2.24432145E+01  8.63587443E-01  1.29629619E+01
  10   10   10     V    23  --   1.42650861E+02  2.63916188E+01  6.50189745E-01  1.29695351E+01
  11   11   11     V    23  --   1.43521878E+02  2.23531167E+01  8.50398128E-01  1.29780600E+01
  12   12   12     V    23  --   1.48334434E+02  2.21572498E+01  9.00420196E-01  1.29675294E+01
  13   13   13     Sr   38  --   2.43082699E+02  3.65165564E+01  1.81459782E+00  9.87498305E+00
  14   14   14     Sr   38  --   2.63545034E+02  3.72101357E+01  1.76444448E+00  9.81881963E+00
  15   15   15     Sr   38  --   2.57673689E+02  3.69697428E+01  1.80203657E+00  9.83577133E+00
  16   16   16     Sr   38  --   2.41436288E+02  3.72375265E+01  1.83367695E+00  9.87355500E+00
  17   17   17     Sr   38  --   2.57652970E+02  3.71770641E+01  1.77783356E+00  9.83181560E+00
  18   18   18     Sr   38  --   2.48110073E+02  3.63256149E+01  1.82296020E+00  9.86297214E+00
  19   19   19     Sr   38  --   2.46728297E+02  3.63767358E+01  1.82929736E+00  9.85198018E+00
  20   20   20     Sr   38  --   2.63934018E+02  4.05331191E+01  1.79130616E+00  9.82413335E+00
  21   21   21     Sr   38  --   2.41484340E+02  3.64443670E+01  1.84383963E+00  9.87071438E+00
  22   22   22     Sr   38  --   2.41729383E+02  3.62781456E+01  1.83166380E+00  9.86476065E+00
  23   23   23     Sr   38  --   2.43778905E+02  3.63115850E+01  1.82299781E+00  9.86386858E+00
  24   24   24     Sr   38  --   2.47041992E+02  3.87816153E+01  1.82153834E+00  9.85637958E+00
  25   25   25     Po   84  --   2.32628782E+02  8.37719838E+01 -6.71468533E-01  1.79976392E+01
  26   26   26     Po   84  --   2.30714531E+02  8.01047253E+01 -6.81676749E-01  1.80020530E+01
  27   27   27     Po   84  --   2.53632940E+02  9.26299135E+01 -6.86791589E-01  1.80294940E+01
  28   28   28     Po   84  --   2.12099521E+02  8.32502013E+01 -8.61092669E-01  1.79768440E+01
  29   29   29     Po   84  --   2.54908365E+02  7.88959079E+01 -7.37197061E-01  1.80393266E+01
  30   30   30     Po   84  --   2.33540330E+02  7.94640034E+01 -7.42510516E-01  1.79921298E+01
  31   31   31     Po   84  --   2.34209798E+02  8.21598835E+01 -1.13726895E+00  1.81911772E+01
  32   32   32     Po   84  --   2.52526900E+02  8.15745886E+01 -1.13674854E+00  1.81911259E+01
  33   33   33     Po   84  --   2.61022127E+02  9.03970925E+01 -1.17055035E+00  1.82011001E+01
  34   34   34     Po   84  --   2.42169099E+02  8.69723163E+01 -1.17182339E+00  1.82012184E+01
  35   35   35     Po   84  --   2.33942932E+02  8.52433936E+01 -6.66258408E-01  1.79982138E+01
  36   36   36     Po   84  --   2.28783677E+02  8.18630847E+01 -6.78401920E-01  1.80016998E+01
  37   37   37     Po   84  --   2.28809237E+02  8.04234368E+01 -6.90756842E-01  1.80001820E+01
  38   38   38     Po   84  --   2.29931808E+02  8.03729402E+01 -7.00411860E-01  1.80124179E+01
  39   39   39     Po   84  --   2.19938971E+02  8.25635095E+01 -9.06839749E-01  1.80073053E+01
  40   40   40     Po   84  --   2.49043308E+02  8.18862192E+01 -7.54578605E-01  1.79957422E+01
  41   41   41     Po   84  --   2.08253879E+02  7.93074574E+01 -8.26918006E-01  1.79957590E+01
  42   42   42     Po   84  --   2.32403423E+02  7.85932929E+01 -7.24220162E-01  1.79953143E+01
  43   43   43     Po   84  --   2.55072798E+02  7.93388147E+01 -1.16190163E+00  1.81615443E+01
  44   44   44     Po   84  --   2.38687565E+02  8.16936752E+01 -1.11229783E+00  1.81676424E+01
  45   45   45     Po   84  --   2.47938733E+02  8.74637594E+01 -1.17296618E+00  1.81994332E+01
  46   46   46     Po   84  --   2.59675303E+02  7.79082765E+01 -1.20199881E+00  1.82042638E+01
  47   47   47     Po   84  --   2.31861665E+02  8.46292891E+01 -6.98693064E-01  1.80129985E+01
  48   48   48     Po   84  --   2.34597236E+02  7.75726318E+01 -6.65374482E-01  1.80078842E+01
  49   49   49     Po   84  --   2.27705326E+02  7.97903461E+01 -7.27783390E-01  1.80171129E+01
  50   50   50     Po   84  --   2.27000787E+02  7.72833022E+01 -6.77696887E-01  1.79909197E+01
  51   51   51     Po   84  --   2.17617029E+02  7.90455973E+01 -8.72339804E-01  1.79864910E+01
  52   52   52     Po   84  --   2.26036145E+02  8.70092316E+01 -8.95725515E-01  1.80210629E+01
  53   53   53     Po   84  --   2.03235591E+02  8.22113025E+01 -7.50627068E-01  1.79835793E+01
  54   54   54     Po   84  --   2.17793548E+02  8.53038050E+01 -8.17613904E-01  1.80290107E+01
  55   55   55     Po   84  --   2.38753914E+02  7.71315972E+01 -1.15237801E+00  1.81935574E+01
  56   56   56     Po   84  --   2.43304120E+02  7.88168159E+01 -1.14632428E+00  1.81192053E+01
  57   57   57     Po   84  --   2.37728479E+02  8.29988364E+01 -1.14743364E+00  1.81974970E+01
  58   58   58     Po   84  --   2.39086778E+02  8.26674135E+01 -1.17366937E+00  1.81564402E+01
  59   59   59     Po   84  --   2.27991756E+02  8.43923734E+01 -7.01912115E-01  1.80024885E+01
  60   60   60     Po   84  --   2.30455412E+02  8.21286563E+01 -6.96161229E-01  1.79999568E+01
------------------------------------------------------------------------------------------------
  Sum                            1.32348200E+04  3.67621987E+03 -2.53325172E-09  9.24000004E+02
```

critic2 took 25.9 s, reading the grids included, with 16 threads (AMD EPYC).

| Element | Valence | Mean N | Hirshfeld charge (e) | Bader charge (e) |
| --- | --- | --- | --- | --- |
| Sr | 10 | 9.852 | +0.148 | +1.431 |
| V | 13 | 12.958 | +0.042 | +0.996 |
| Po | 18 | 18.063 | -0.063 | -0.809 |

The nominal charges are oxidation states that were assumed with the composition, and not calculated, so they need not be this structure's. Against them the mean Bader charges are Sr +1.43 for +2 (72%), V +1.00 for +4 (25%) and Po -0.81 for -2 (40%).

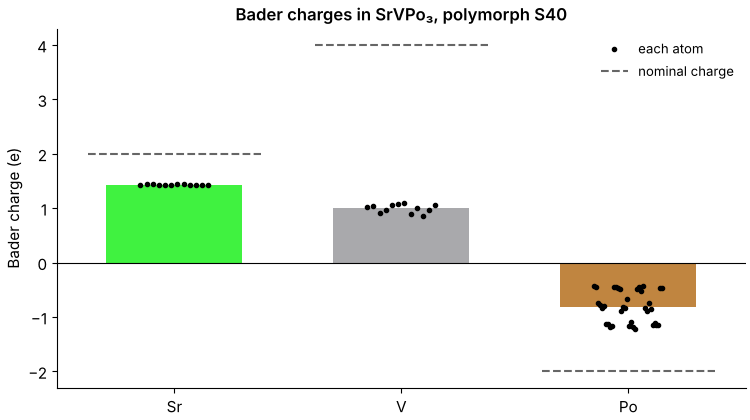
The Bader charge of each atom (dots) and each element's mean (bars), with the assumed nominal charges (dashed).

Neighbours are pairs with no third atom in the sphere that they span, and within 1.2 times either atom's nearest distance, with each distance scaled by the two covalent radii. A contact with under a fifth of the density of the densest one between the same elements is left out, as is one whose line dips twice. Along each pair's straight line the density of all electrons was interpolated, and its least value found. That lies close to the bond critical point of an unbent bond. It is low where closed shells touch, and higher where electrons are shared. Its place divides the distance into two radii.

| Pair | Distance (Å) | In the cell | Least density (e/Å³) | First radius (Å) | Second radius (Å) |
| --- | --- | --- | --- | --- | --- |
| V7–Po18 | 2.714 | 1 | 0.364 | 1.17 | 1.55 |
| V7–Po21 | 2.734 | 1 | 0.361 | 1.18 | 1.56 |
| V7–Po3 | 2.735 | 1 | 0.358 | 1.18 | 1.56 |
| V12–Po16 | 2.735 | 1 | 0.343 | 1.15 | 1.59 |
| V6–Po30 | 2.740 | 1 | 0.340 | 1.18 | 1.56 |
| V5–Po5 | 2.743 | 1 | 0.330 | 1.15 | 1.59 |
| V1–Po29 | 2.755 | 1 | 0.294 | 1.16 | 1.60 |
| V11–Po30 | 2.756 | 1 | 0.315 | 1.16 | 1.60 |
| V5–Po28 | 2.757 | 1 | 0.323 | 1.16 | 1.60 |
| V2–Po29 | 2.759 | 1 | 0.311 | 1.19 | 1.57 |
| V8–Po17 | 2.761 | 1 | 0.317 | 1.19 | 1.57 |
| V4–Po5 | 2.765 | 1 | 0.325 | 1.19 | 1.58 |
| V12–Po10 | 2.768 | 1 | 0.338 | 1.19 | 1.58 |
| V4–Po22 | 2.782 | 1 | 0.326 | 1.20 | 1.59 |
| V6–Po15 | 2.785 | 1 | 0.304 | 1.17 | 1.62 |
| V7–Po16 | 2.787 | 1 | 0.299 | 1.17 | 1.62 |
| V6–Po20 | 2.791 | 1 | 0.330 | 1.20 | 1.59 |
| V12–Po29 | 2.792 | 1 | 0.308 | 1.17 | 1.62 |
| V3–Po27 | 2.793 | 1 | 0.313 | 1.20 | 1.59 |
| V8–Po34 | 2.795 | 1 | 0.308 | 1.17 | 1.62 |
| V9–Po6 | 2.799 | 1 | 0.296 | 1.18 | 1.62 |
| V10–Po6 | 2.801 | 1 | 0.291 | 1.18 | 1.62 |
| V3–Po9 | 2.803 | 1 | 0.318 | 1.21 | 1.60 |
| V9–Po4 | 2.804 | 1 | 0.315 | 1.21 | 1.60 |
| V10–Po17 | 2.804 | 1 | 0.306 | 1.23 | 1.57 |
| V10–Po27 | 2.809 | 1 | 0.286 | 1.18 | 1.63 |
| V9–Po17 | 2.811 | 1 | 0.293 | 1.18 | 1.63 |
| V10–Po32 | 2.811 | 1 | 0.300 | 1.21 | 1.60 |
| V3–Po6 | 2.814 | 1 | 0.287 | 1.18 | 1.63 |
| V5–Po31 | 2.827 | 1 | 0.307 | 1.22 | 1.61 |
| V4–Po15 | 2.831 | 1 | 0.266 | 1.19 | 1.64 |
| V4–Po28 | 2.838 | 1 | 0.276 | 1.19 | 1.65 |
| V11–Po33 | 2.839 | 1 | 0.298 | 1.19 | 1.65 |
| V9–Po7 | 2.840 | 1 | 0.304 | 1.19 | 1.65 |
| V5–Po30 | 2.845 | 1 | 0.272 | 1.19 | 1.65 |
| V6–Po5 | 2.847 | 1 | 0.279 | 1.20 | 1.65 |
| V11–Po28 | 2.847 | 1 | 0.277 | 1.20 | 1.65 |
| V12–Po3 | 2.853 | 1 | 0.281 | 1.20 | 1.65 |
| V2–Po18 | 2.888 | 1 | 0.260 | 1.21 | 1.68 |
| V8–Po4 | 2.899 | 1 | 0.244 | 1.19 | 1.71 |
| V1–Po6 | 2.902 | 1 | 0.238 | 1.19 | 1.71 |
| V2–Po3 | 2.905 | 1 | 0.249 | 1.22 | 1.68 |
| V11–Po15 | 2.937 | 1 | 0.239 | 1.20 | 1.73 |
| V1–Po16 | 2.963 | 1 | 0.195 | 1.21 | 1.75 |
| V12–Po27 | 2.982 | 1 | 0.194 | 1.25 | 1.73 |
| V8–Po15 | 2.985 | 1 | 0.213 | 1.25 | 1.73 |
| V1–Po27 | 2.989 | 1 | 0.200 | 1.23 | 1.76 |
| V2–Po8 | 2.990 | 1 | 0.206 | 1.23 | 1.76 |
| V2–Po16 | 2.995 | 1 | 0.207 | 1.23 | 1.77 |
| V6–Po17 | 3.004 | 1 | 0.186 | 1.26 | 1.74 |
| V1–Po32 | 3.056 | 1 | 0.175 | 1.22 | 1.83 |
| V3–Po4 | 3.058 | 1 | 0.199 | 1.28 | 1.77 |
| V2–Po19 | 3.062 | 1 | 0.182 | 1.26 | 1.81 |
| V11–Po4 | 3.068 | 1 | 0.169 | 1.26 | 1.81 |
| V1–Po19 | 3.070 | 1 | 0.176 | 1.23 | 1.84 |
| V9–Po29 | 3.078 | 1 | 0.157 | 1.26 | 1.82 |
| V5–Po18 | 3.136 | 1 | 0.160 | 1.29 | 1.85 |
| Po1–Po2 | 3.178 | 1 | 0.249 | 1.59 | 1.59 |
| Po13–Po26 | 3.179 | 1 | 0.248 | 1.59 | 1.59 |
| Po11–Po12 | 3.186 | 1 | 0.243 | 1.59 | 1.59 |
| Po35–Po36 | 3.206 | 1 | 0.238 | 1.60 | 1.60 |
| Po11–Po24 | 3.209 | 1 | 0.236 | 1.60 | 1.60 |
| Po1–Po14 | 3.240 | 1 | 0.224 | 1.62 | 1.62 |
| Po12–Po2 | 3.267 | 1 | 0.217 | 1.63 | 1.63 |
| Po13–Po14 | 3.268 | 1 | 0.213 | 1.63 | 1.63 |
| Po23–Po36 | 3.278 | 1 | 0.213 | 1.64 | 1.64 |
| Po25–Po26 | 3.280 | 1 | 0.213 | 1.64 | 1.64 |
| Po12–Po14 | 3.295 | 1 | 0.207 | 1.65 | 1.65 |
| Po12–Po35 | 3.298 | 1 | 0.204 | 1.65 | 1.65 |
| Po13–Po23 | 3.310 | 1 | 0.204 | 1.66 | 1.66 |
| Po14–Po24 | 3.311 | 1 | 0.203 | 1.66 | 1.66 |
| Po1–Po11 | 3.313 | 1 | 0.203 | 1.66 | 1.66 |
| Po11–Po13 | 3.313 | 1 | 0.203 | 1.66 | 1.66 |
| Po1–Po35 | 3.322 | 1 | 0.201 | 1.66 | 1.66 |
| Po23–Po25 | 3.322 | 1 | 0.200 | 1.66 | 1.66 |
| Po24–Po26 | 3.324 | 1 | 0.201 | 1.66 | 1.66 |
| Po25–Po35 | 3.326 | 1 | 0.199 | 1.66 | 1.66 |
| Po23–Po24 | 3.331 | 1 | 0.195 | 1.67 | 1.67 |
| Po2–Po36 | 3.348 | 1 | 0.193 | 1.67 | 1.67 |
| Po2–Po25 | 3.361 | 1 | 0.187 | 1.68 | 1.68 |
| Po26–Po36 | 3.366 | 1 | 0.189 | 1.68 | 1.68 |
| V11–V4 | 2.596 | 1 | 0.327 | 1.30 | 1.30 |
| V3–V8 | 2.651 | 1 | 0.283 | 1.35 | 1.30 |
| V10–V9 | 2.670 | 1 | 0.291 | 1.33 | 1.33 |
| V10–V3 | 2.822 | 1 | 0.235 | 1.41 | 1.41 |
| V10–V8 | 2.896 | 1 | 0.204 | 1.39 | 1.51 |
| V4–V5 | 2.936 | 1 | 0.181 | 1.50 | 1.44 |
| V1–V10 | 3.102 | 1 | 0.150 | 1.58 | 1.52 |
| V1–V12 | 3.111 | 1 | 0.155 | 1.56 | 1.56 |
| V2–V7 | 3.123 | 1 | 0.148 | 1.62 | 1.50 |
| V12–V2 | 3.125 | 1 | 0.146 | 1.50 | 1.62 |
| V8–V9 | 3.159 | 1 | 0.161 | 1.58 | 1.58 |
| V1–V2 | 3.201 | 1 | 0.138 | 1.60 | 1.60 |
| V5–V6 | 3.263 | 1 | 0.136 | 1.63 | 1.63 |
| V4–V6 | 3.286 | 1 | 0.134 | 1.68 | 1.61 |
| V11–V6 | 3.342 | 1 | 0.134 | 1.74 | 1.60 |
| V11–V5 | 3.355 | 1 | 0.137 | 1.71 | 1.64 |
| Sr11–Po34 | 3.337 | 1 | 0.133 | 1.50 | 1.84 |
| Sr2–Po7 | 3.340 | 1 | 0.137 | 1.47 | 1.87 |
| Sr12–Po33 | 3.345 | 1 | 0.138 | 1.47 | 1.87 |
| Sr10–Po31 | 3.347 | 1 | 0.137 | 1.47 | 1.87 |
| Sr11–Po10 | 3.349 | 1 | 0.136 | 1.47 | 1.88 |
| Sr3–Po10 | 3.352 | 1 | 0.134 | 1.47 | 1.88 |
| Sr5–Po20 | 3.356 | 1 | 0.135 | 1.48 | 1.88 |
| Sr3–Po22 | 3.372 | 1 | 0.128 | 1.48 | 1.89 |
| Sr5–Po31 | 3.376 | 1 | 0.128 | 1.49 | 1.89 |
| Sr4–Po34 | 3.378 | 1 | 0.129 | 1.49 | 1.89 |
| Sr9–Po7 | 3.378 | 1 | 0.129 | 1.49 | 1.89 |
| Sr8–Po21 | 3.381 | 1 | 0.128 | 1.49 | 1.89 |
| Sr6–Po8 | 3.383 | 1 | 0.128 | 1.49 | 1.89 |
| Sr9–Po17 | 3.385 | 1 | 0.112 | 1.52 | 1.86 |
| Sr10–Po7 | 3.386 | 1 | 0.123 | 1.49 | 1.90 |
| Sr1–Po8 | 3.404 | 1 | 0.124 | 1.50 | 1.91 |
| Sr7–Po33 | 3.409 | 1 | 0.122 | 1.50 | 1.91 |
| Sr8–Po9 | 3.413 | 1 | 0.117 | 1.50 | 1.91 |
| Sr4–Po10 | 3.416 | 1 | 0.118 | 1.50 | 1.91 |
| Sr6–Po31 | 3.419 | 1 | 0.119 | 1.50 | 1.91 |
| Sr10–Po30 | 3.419 | 1 | 0.104 | 1.54 | 1.88 |
| Sr4–Po9 | 3.426 | 1 | 0.119 | 1.51 | 1.92 |
| Sr12–Po21 | 3.426 | 1 | 0.116 | 1.51 | 1.92 |
| Sr9–Po31 | 3.429 | 1 | 0.114 | 1.51 | 1.92 |
| Sr1–Po19 | 3.431 | 1 | 0.121 | 1.51 | 1.92 |
| Sr7–Po22 | 3.436 | 1 | 0.117 | 1.51 | 1.92 |
| Sr6–Po19 | 3.441 | 1 | 0.109 | 1.51 | 1.93 |
| Sr10–Po20 | 3.441 | 1 | 0.112 | 1.51 | 1.93 |
| Sr5–Po8 | 3.444 | 1 | 0.112 | 1.52 | 1.93 |
| Sr6–Po20 | 3.444 | 1 | 0.109 | 1.52 | 1.93 |
| Sr8–Po22 | 3.451 | 1 | 0.109 | 1.52 | 1.93 |
| Sr4–Po33 | 3.454 | 1 | 0.112 | 1.52 | 1.93 |
| Sr8–Po10 | 3.454 | 1 | 0.112 | 1.52 | 1.93 |
| Sr11–Po33 | 3.456 | 1 | 0.110 | 1.52 | 1.94 |
| Sr2–Po32 | 3.457 | 1 | 0.117 | 1.52 | 1.94 |
| Sr3–Po21 | 3.466 | 1 | 0.110 | 1.53 | 1.94 |
| Sr1–Po7 | 3.469 | 1 | 0.109 | 1.53 | 1.94 |
| Sr11–Po9 | 3.475 | 1 | 0.110 | 1.53 | 1.95 |
| Sr7–Po21 | 3.476 | 1 | 0.105 | 1.53 | 1.95 |
| Sr7–Po15 | 3.487 | 1 | 0.093 | 1.53 | 1.95 |
| Sr12–Po22 | 3.489 | 1 | 0.105 | 1.54 | 1.95 |
| Sr9–Po20 | 3.494 | 1 | 0.105 | 1.54 | 1.96 |
| Sr2–Po8 | 3.495 | 1 | 0.105 | 1.54 | 1.96 |
| Sr12–Po28 | 3.498 | 1 | 0.092 | 1.54 | 1.96 |
| Sr3–Po9 | 3.500 | 1 | 0.099 | 1.54 | 1.96 |
| Sr5–Po5 | 3.516 | 1 | 0.087 | 1.55 | 1.97 |
| Sr10–Po26 | 3.517 | 1 | 0.094 | 1.55 | 1.97 |
| Sr9–Po2 | 3.529 | 1 | 0.094 | 1.55 | 1.98 |
| Sr1–Po29 | 3.543 | 1 | 0.084 | 1.56 | 1.98 |
| Sr10–Po25 | 3.545 | 1 | 0.090 | 1.56 | 1.99 |
| Sr7–Po25 | 3.547 | 1 | 0.091 | 1.56 | 1.99 |
| Sr10–Po35 | 3.548 | 1 | 0.091 | 1.56 | 1.99 |
| Sr1–Po14 | 3.552 | 1 | 0.090 | 1.56 | 1.99 |
| Sr7–Po34 | 3.555 | 1 | 0.090 | 1.56 | 1.99 |
| Sr1–Po1 | 3.561 | 1 | 0.086 | 1.57 | 1.99 |
| Sr9–Po23 | 3.564 | 1 | 0.088 | 1.57 | 2.00 |
| Sr12–Po13 | 3.564 | 1 | 0.087 | 1.57 | 2.00 |
| Sr4–Po25 | 3.565 | 1 | 0.088 | 1.57 | 2.00 |
| Sr1–Po35 | 3.569 | 1 | 0.088 | 1.57 | 2.00 |
| Sr1–Po12 | 3.575 | 1 | 0.084 | 1.57 | 2.00 |
| Sr9–Po32 | 3.577 | 1 | 0.083 | 1.57 | 2.00 |
| Sr11–Po36 | 3.583 | 1 | 0.084 | 1.58 | 2.01 |
| Sr10–Po36 | 3.587 | 1 | 0.083 | 1.58 | 2.01 |
| Sr9–Po36 | 3.591 | 1 | 0.083 | 1.58 | 2.01 |
| Sr9–Po25 | 3.592 | 1 | 0.083 | 1.58 | 2.01 |
| Sr4–Po2 | 3.595 | 1 | 0.081 | 1.58 | 2.01 |
| Sr1–Po32 | 3.599 | 1 | 0.079 | 1.58 | 2.02 |
| Sr4–Po12 | 3.599 | 1 | 0.083 | 1.58 | 2.02 |
| Sr2–Po19 | 3.603 | 1 | 0.084 | 1.59 | 2.02 |
| Sr6–Po18 | 3.610 | 1 | 0.076 | 1.59 | 2.02 |
| Sr7–Po26 | 3.619 | 1 | 0.078 | 1.59 | 2.03 |
| Sr5–Po26 | 3.622 | 1 | 0.079 | 1.59 | 2.03 |
| Sr11–Po2 | 3.624 | 1 | 0.078 | 1.59 | 2.03 |
| Sr11–Po1 | 3.625 | 1 | 0.078 | 1.59 | 2.03 |
| Sr4–Po4 | 3.626 | 1 | 0.072 | 1.60 | 2.03 |
| Sr6–Po14 | 3.627 | 1 | 0.080 | 1.60 | 2.03 |
| Sr12–Po26 | 3.629 | 1 | 0.077 | 1.60 | 2.03 |
| Sr4–Po35 | 3.631 | 1 | 0.075 | 1.60 | 2.03 |
| Sr11–Po35 | 3.632 | 1 | 0.076 | 1.60 | 2.03 |
| Sr12–Po34 | 3.632 | 1 | 0.080 | 1.60 | 2.03 |
| Sr3–Po13 | 3.635 | 1 | 0.078 | 1.60 | 2.04 |
| Sr5–Po11 | 3.638 | 1 | 0.078 | 1.60 | 2.04 |
| Sr6–Po13 | 3.638 | 1 | 0.075 | 1.60 | 2.04 |
| Sr5–Po13 | 3.643 | 1 | 0.076 | 1.60 | 2.04 |
| Sr8–Po1 | 3.645 | 1 | 0.076 | 1.60 | 2.04 |
| Sr12–Po36 | 3.645 | 1 | 0.075 | 1.60 | 2.04 |
| Sr12–Po23 | 3.647 | 1 | 0.075 | 1.60 | 2.04 |
| Sr8–Po24 | 3.648 | 1 | 0.078 | 1.61 | 2.04 |
| Sr6–Po24 | 3.651 | 1 | 0.074 | 1.61 | 2.04 |
| Sr7–Po23 | 3.652 | 1 | 0.075 | 1.61 | 2.05 |
| Sr8–Po14 | 3.655 | 1 | 0.074 | 1.61 | 2.05 |
| Sr3–Po14 | 3.664 | 1 | 0.072 | 1.61 | 2.05 |
| Sr2–Po11 | 3.677 | 1 | 0.074 | 1.62 | 2.06 |
| Sr3–Po12 | 3.692 | 1 | 0.072 | 1.62 | 2.07 |
| Sr6–Po23 | 3.695 | 1 | 0.070 | 1.63 | 2.07 |
| Sr7–Po24 | 3.705 | 1 | 0.069 | 1.63 | 2.07 |
| Sr8–Po11 | 3.717 | 1 | 0.066 | 1.64 | 2.08 |
| Sr3–Po11 | 3.730 | 1 | 0.064 | 1.64 | 2.09 |
| Sr2–Po12 | 3.735 | 1 | 0.064 | 1.64 | 2.09 |
| Sr5–Po24 | 3.768 | 1 | 0.062 | 1.66 | 2.11 |
| Sr11–Po27 | 3.771 | 1 | 0.056 | 1.66 | 2.11 |
| Sr2–Po6 | 3.784 | 1 | 0.054 | 1.66 | 2.12 |
| Sr2–Po1 | 3.785 | 1 | 0.059 | 1.67 | 2.12 |
| Sr2–Po2 | 3.787 | 1 | 0.060 | 1.63 | 2.16 |
| Sr3–Po3 | 3.834 | 1 | 0.051 | 1.69 | 2.15 |
| Sr10–Po32 | 3.853 | 1 | 0.054 | 1.66 | 2.20 |
| Sr5–Po19 | 3.943 | 1 | 0.046 | 1.70 | 2.25 |
| Sr11–V3 | 4.019 | 1 | 0.046 | 1.81 | 2.21 |
| Sr4–V3 | 4.137 | 1 | 0.045 | 1.82 | 2.32 |
| Sr6–V2 | 4.137 | 1 | 0.046 | 1.82 | 2.32 |
| Sr1–V2 | 4.198 | 1 | 0.048 | 1.81 | 2.39 |
| Sr1–V1 | 4.201 | 1 | 0.044 | 1.81 | 2.39 |
| Sr11–Sr8 | 4.427 | 1 | 0.034 | 2.26 | 2.17 |
| Sr2–Sr5 | 4.431 | 1 | 0.026 | 2.22 | 2.22 |
| Sr12–Sr3 | 4.472 | 1 | 0.034 | 2.15 | 2.33 |
| Sr1–Sr6 | 4.474 | 1 | 0.036 | 2.37 | 2.10 |
| Sr10–Sr5 | 4.502 | 1 | 0.039 | 2.07 | 2.43 |
| Sr3–Sr4 | 4.512 | 1 | 0.035 | 2.26 | 2.26 |
| Sr5–Sr6 | 4.543 | 1 | 0.038 | 2.14 | 2.41 |
| Sr4–Sr7 | 4.546 | 1 | 0.035 | 2.45 | 2.09 |
| Sr1–Sr10 | 4.579 | 1 | 0.030 | 2.29 | 2.29 |
| Sr7–Sr8 | 4.584 | 1 | 0.034 | 2.11 | 2.48 |

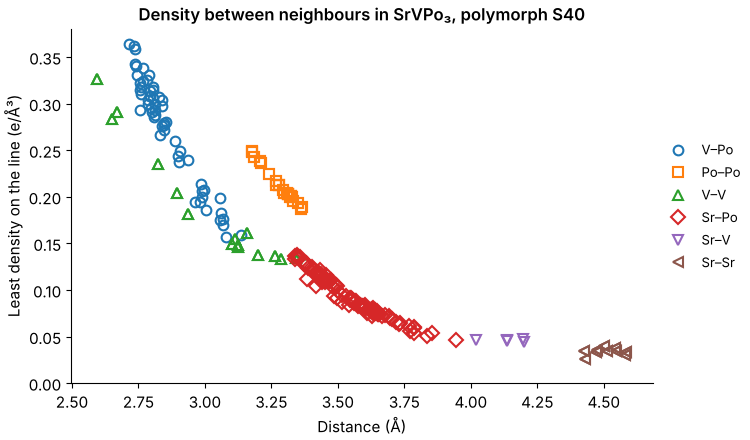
The least electron density on the straight line between each pair of neighbours, against their distance.

This is the density in e/Å³ along the densest contact of each pair of elements, against the share of the way from the first atom to the second.

| Share | V–Po, 2.71 Å | Po–Po, 3.18 Å | V–V, 2.60 Å | Sr–Po, 3.35 Å | Sr–V, 4.20 Å | Sr–Sr, 4.50 Å |
| --- | --- | --- | --- | --- | --- | --- |
| 0.15 | 9.7 | 16.9 | 11.8 | 4.94 | 2.86 | 2.41 |
| 0.20 | 4.78 | 5.67 | 6.38 | 2.47 | 1.21 | 0.904 |
| 0.25 | 2.01 | 2.01 | 2.93 | 1.24 | 0.433 | 0.292 |
| 0.30 | 0.882 | 0.909 | 1.36 | 0.567 | 0.154 | 0.103 |
| 0.35 | 0.486 | 0.516 | 0.707 | 0.268 | 0.0702 | 0.0529 |
| 0.40 | 0.374 | 0.346 | 0.449 | 0.159 | 0.0496 | 0.0416 |
| 0.45 | 0.369 | 0.27 | 0.352 | 0.138 | 0.0482 | 0.0396 |
| 0.50 | 0.414 | 0.249 | 0.327 | 0.161 | 0.0529 | 0.0395 |
| 0.55 | 0.505 | 0.273 | 0.349 | 0.216 | 0.0611 | 0.0394 |
| 0.60 | 0.672 | 0.351 | 0.441 | 0.311 | 0.0725 | 0.0413 |
| 0.65 | 1.01 | 0.522 | 0.694 | 0.475 | 0.0907 | 0.0527 |
| 0.70 | 1.83 | 0.913 | 1.33 | 0.794 | 0.132 | 0.103 |
| 0.75 | 4.19 | 2.01 | 2.89 | 1.62 | 0.261 | 0.294 |
| 0.80 | 10.9 | 5.67 | 6.31 | 4.47 | 0.802 | 0.908 |
| 0.85 | 26.2 | 16.9 | 11.7 | 14.3 | 3.12 | 2.41 |

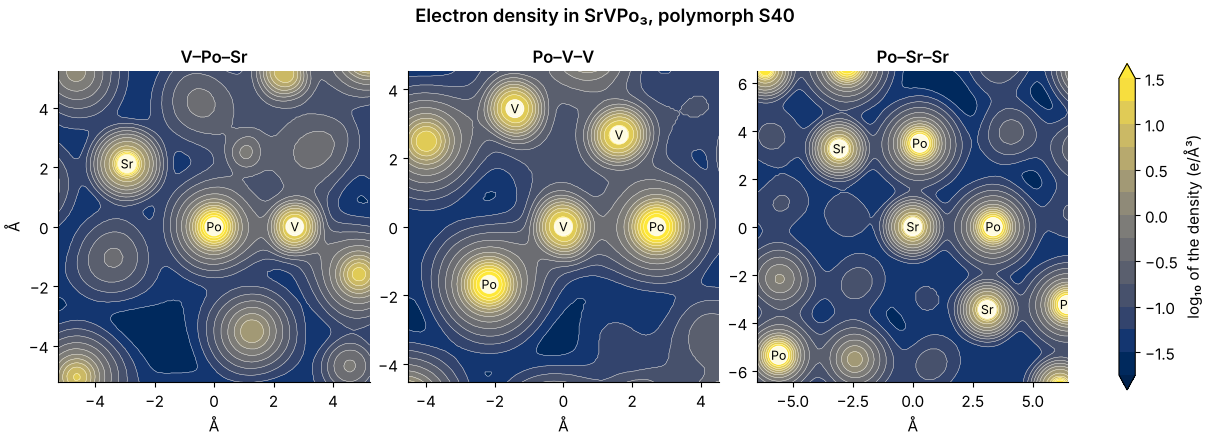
The density of all electrons in planes through V–Po–Sr, Po–V–V and Po–Sr–Sr, with contours a quarter of a decade apart. Atoms within 0.35 Å of a plane are labelled.

The electron localisation function, ELF, is near 1 where electrons pair, 0.5 in a uniform gas, and near 0 between closed shells. It was found from the smooth valence orbitals, as the mean of the two spins', on a grid of 60×90×96 points, so it is only qualitative near a nucleus, and means nothing inside the cores. These are its values along the same lines.

| Share | V–Po | Po–Po | V–V | Sr–Po | Sr–V | Sr–Sr |
| --- | --- | --- | --- | --- | --- | --- |
| 0.25 | 0.54 | 0.42 | 0.72 | 0.85 | 0.65 | 0.48 |
| 0.30 | 0.27 | 0.50 | 0.52 | 0.67 | 0.18 | 0.08 |
| 0.35 | 0.15 | 0.44 | 0.34 | 0.29 | 0.04 | 0.03 |
| 0.40 | 0.22 | 0.42 | 0.31 | 0.11 | 0.03 | 0.04 |
| 0.45 | 0.43 | 0.42 | 0.34 | 0.15 | 0.05 | 0.07 |
| 0.50 | 0.60 | 0.41 | 0.38 | 0.42 | 0.08 | 0.08 |
| 0.55 | 0.60 | 0.44 | 0.33 | 0.66 | 0.10 | 0.07 |
| 0.60 | 0.56 | 0.45 | 0.29 | 0.67 | 0.12 | 0.04 |
| 0.65 | 0.55 | 0.46 | 0.33 | 0.59 | 0.11 | 0.03 |
| 0.70 | 0.47 | 0.50 | 0.51 | 0.57 | 0.10 | 0.09 |
| 0.75 | 0.29 | 0.43 | 0.73 | 0.50 | 0.14 | 0.49 |

| Pair | Mean ELF where the density is least |
| --- | --- |
| V–Po | 0.25 |
| Po–Po | 0.37 |
| V–V | 0.29 |
| Sr–Po | 0.08 |
| Sr–V | 0.04 |
| Sr–Sr | 0.06 |

Its maxima above 0.6 that lie over 0.45 Å from every nucleus mark bonding pairs, lone pairs, or the closed outer shell of an anion or a cation. One this close to a heavy atom can lie inside its core. In a void with almost no density the function is unreliable. Those over 0.5 Å beyond the nearest atom's covalent radius aren't listed. This is the highest beside each site.

| Nearest site | ELF | Fractional position | Distance (Å) | Next nearest | Its distance (Å) |
| --- | --- | --- | --- | --- | --- |
| Sr8 | 0.89 | 0.150 0.056 0.219 | 0.68 | Po9 | 3.20 |
| Sr11 | 0.89 | 0.000 0.744 0.219 | 0.70 | Po27 | 3.09 |
| Sr2 | 0.89 | 0.333 0.889 0.750 | 0.66 | Po7 | 3.10 |
| Sr6 | 0.89 | 0.983 0.222 0.760 | 0.70 | Po18 | 2.94 |
| Sr3 | 0.89 | 0.683 0.089 0.219 | 0.69 | Po21 | 3.08 |
| Sr5 | 0.89 | 0.433 0.189 0.802 | 0.71 | Po19 | 3.30 |
| Sr12 | 0.89 | 0.800 0.389 0.219 | 0.69 | Po28 | 2.88 |
| Sr7 | 0.89 | 0.333 0.400 0.219 | 0.69 | Po15 | 2.80 |
| Sr4 | 0.89 | 0.483 0.733 0.219 | 0.74 | Po4 | 2.90 |
| Sr10 | 0.89 | 0.717 0.589 0.802 | 0.69 | Po32 | 3.17 |
| Sr1 | 0.89 | 0.867 0.933 0.833 | 0.68 | Po14 | 2.98 |
| Sr9 | 0.89 | 0.150 0.567 0.771 | 0.68 | Po17 | 2.75 |
| V3 | 0.83 | 0.300 0.778 0.406 | 0.50 | Po6 | 2.53 |
| V8 | 0.82 | 0.167 0.578 0.406 | 0.51 | Po34 | 2.52 |
| V5 | 0.82 | 0.733 0.367 0.542 | 0.51 | Po28 | 2.46 |
| V9 | 0.82 | 0.400 0.689 0.594 | 0.51 | Po17 | 2.45 |
| V7 | 0.82 | 0.983 0.222 0.406 | 0.49 | Po21 | 2.58 |
| V12 | 0.82 | 0.817 0.878 0.417 | 0.49 | Po27 | 2.63 |
| V4 | 0.82 | 0.500 0.322 0.427 | 0.55 | Po15 | 2.44 |
| V11 | 0.82 | 0.650 0.556 0.417 | 0.54 | Po30 | 2.63 |
| V10 | 0.82 | 0.067 0.689 0.552 | 0.53 | Po27 | 2.52 |
| V1 | 0.82 | 0.067 0.889 0.542 | 0.54 | Po6 | 2.55 |
| V6 | 0.82 | 0.417 0.433 0.552 | 0.52 | Po15 | 2.46 |
| V2 | 0.81 | 0.933 0.078 0.583 | 0.54 | Po18 | 2.66 |
| Po11 | 0.77 | 0.400 0.056 0.885 | 1.56 | Sr2 | 2.52 |
| Po35 | 0.76 | 0.750 0.733 0.896 | 1.47 | Sr1 | 2.56 |
| Po1 | 0.76 | 0.083 0.900 0.083 | 1.51 | Sr11 | 2.61 |
| Po36 | 0.75 | 0.917 0.578 0.896 | 1.46 | Sr9 | 2.64 |
| Po12 | 0.75 | 0.567 0.900 0.083 | 1.49 | Sr4 | 2.61 |
| Po24 | 0.75 | 0.233 0.222 0.083 | 1.50 | Sr8 | 2.58 |
| Po14 | 0.75 | 0.900 0.067 0.896 | 1.49 | Sr6 | 2.55 |
| Po2 | 0.75 | 0.217 0.722 0.896 | 1.46 | Sr9 | 2.47 |
| Po13 | 0.75 | 0.733 0.222 0.083 | 1.41 | Sr3 | 2.56 |
| Po23 | 0.74 | 0.067 0.400 0.896 | 1.52 | Sr9 | 2.55 |
| Po26 | 0.74 | 0.550 0.389 0.083 | 1.43 | Sr7 | 2.52 |
| Po25 | 0.74 | 0.417 0.589 0.083 | 1.44 | Sr4 | 2.37 |
| Po19 | 0.73 | 0.017 0.011 0.781 | 1.47 | Sr1 | 2.14 |
| Po32 | 0.73 | 0.133 0.778 0.771 | 1.48 | Sr2 | 2.13 |
| Po34 | 0.72 | 0.317 0.600 0.208 | 1.47 | Sr4 | 2.20 |
| Po10 | 0.72 | 0.967 0.900 0.198 | 1.48 | Sr11 | 2.44 |
| Po8 | 0.72 | 0.750 0.022 0.792 | 1.50 | Sr1 | 2.14 |
| Po20 | 0.72 | 0.267 0.467 0.781 | 1.45 | Sr9 | 2.06 |
| Po33 | 0.71 | 0.550 0.611 0.208 | 1.44 | Sr4 | 2.13 |
| Po22 | 0.71 | 0.383 0.267 0.198 | 1.48 | Sr7 | 2.15 |
| Po7 | 0.71 | 0.633 0.722 0.771 | 1.48 | Sr10 | 2.50 |
| Po21 | 0.71 | 0.850 0.222 0.198 | 1.49 | Sr3 | 2.39 |
| Po9 | 0.71 | 0.250 0.978 0.260 | 1.49 | Sr8 | 2.16 |
| Po31 | 0.71 | 0.817 0.300 0.771 | 1.46 | Sr6 | 2.22 |
| Po18 | 0.70 | 0.033 0.267 0.490 | 1.45 | V7 | 1.65 |
| Po15 | 0.70 | 0.300 0.389 0.312 | 1.37 | Sr7 | 2.14 |
| Po27 | 0.70 | 0.833 0.656 0.427 | 1.41 | V11 | 2.32 |
| Po28 | 0.70 | 0.867 0.411 0.312 | 1.41 | Sr12 | 2.13 |
| Po16 | 0.69 | 0.267 0.089 0.448 | 1.46 | Po5 | 3.00 |
| Po17 | 0.69 | 0.133 0.533 0.677 | 1.38 | Sr9 | 2.14 |
| Po3 | 0.68 | 0.533 0.056 0.448 | 1.43 | Po6 | 2.96 |
| Po4 | 0.68 | 0.550 0.611 0.417 | 1.37 | V11 | 1.73 |
| Po30 | 0.68 | 0.683 0.589 0.677 | 1.36 | Sr10 | 2.15 |
| Po29 | 0.68 | 0.583 0.811 0.573 | 1.37 | V9 | 1.76 |
| Po6 | 0.68 | 0.333 0.878 0.448 | 1.44 | V3 | 1.74 |
| Po5 | 0.67 | 0.450 0.133 0.542 | 1.40 | Po3 | 3.24 |

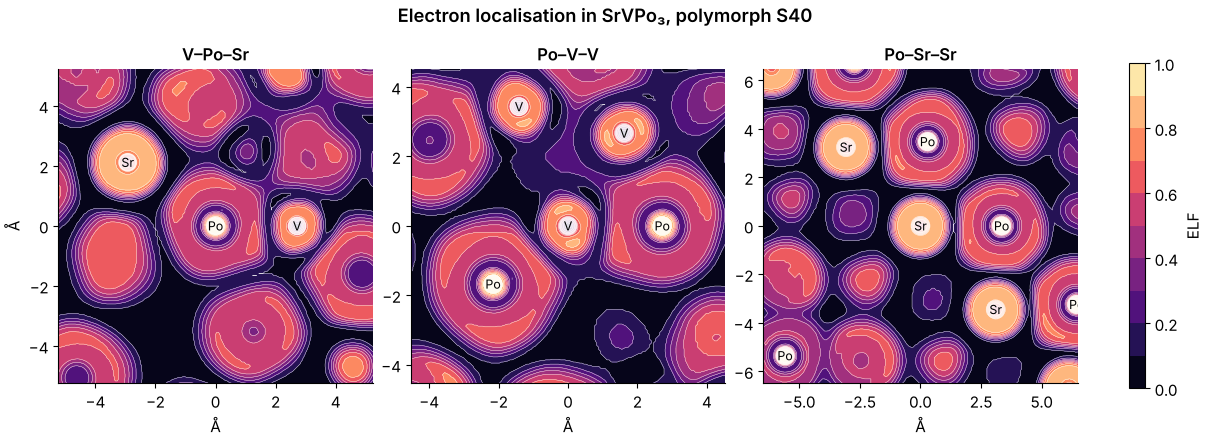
The electron localisation function of the valence electrons in planes through V–Po–Sr, Po–V–V and Po–Sr–Sr. Atoms within 0.35 Å of a plane are labelled, and values inside their cores mean nothing. Any specks or ragged edges where the density is low are numerical noise.

VASP averages an electron's electrostatic energy in the smooth density over a small sphere round each nucleus. Between atoms of one element, a lower energy tends to bind the core electrons more tightly. It isn't a core level, which also feels exchange and correlation, and the true shape of the atom's own shells inside its sphere. So calculated core levels can split by more or less. These are VASP's values in eV, with the atoms in order of atomic number.

```
 average (electrostatic) potential at core
       1-102.3724       2-102.7151       3-103.0976       4-103.0664       5-102.7654
       6-102.8421       7-102.9001       8-102.9513       9-102.9104      10-103.0346
      11-102.7117      12-102.6934      13 -62.9799      14 -63.3143      15 -63.1309
      16 -62.9003      17 -63.2334      18 -63.0174      19 -63.0822      20 -63.1975
      21 -63.0204      22 -63.0159      23 -62.9637      24 -63.0591      25 -65.3666
      26 -65.2769      27 -64.4253      28 -64.9564      29 -64.5522      30 -64.7490
      31 -64.1421      32 -64.1052      33 -64.0958      34 -64.0642      35 -65.4243
      36 -65.2816      37 -65.3312      38 -65.2284      39 -64.9241      40 -64.6891
      41 -65.0539      42 -64.8004      43 -64.2053      44 -64.2679      45 -64.1717
      46 -64.1286      47 -65.2141      48 -65.2605      49 -65.1685      50 -65.3251
      51 -64.9362      52 -64.8401      53 -64.9861      54 -64.7168      55 -64.1457
      56 -64.4701      57 -64.0267      58 -64.3050      59 -65.2793      60 -65.3068
```

| Site | Energy at the core (eV) | Below the element's mean (eV) | Madelung potential of the Bader charges (V) | Of the nominal charges (V) |
| --- | --- | --- | --- | --- |
| Sr1 | -62.980 | -0.10 | -9.31 | -26.57 |
| Sr2 | -63.314 | +0.24 | -9.16 | -23.17 |
| Sr3 | -63.131 | +0.05 | -10.08 | -27.10 |
| Sr4 | -62.900 | -0.18 | -9.87 | -24.86 |
| Sr5 | -63.233 | +0.16 | -9.64 | -27.73 |
| Sr6 | -63.017 | -0.06 | -9.97 | -28.78 |
| Sr7 | -63.082 | +0.01 | -10.00 | -24.84 |
| Sr8 | -63.197 | +0.12 | -10.12 | -27.41 |
| Sr9 | -63.020 | -0.06 | -9.84 | -26.79 |
| Sr10 | -63.016 | -0.06 | -9.73 | -27.00 |
| Sr11 | -62.964 | -0.11 | -9.77 | -24.08 |
| Sr12 | -63.059 | -0.02 | -9.86 | -24.63 |
| V1 | -102.372 | -0.47 | -6.78 | +1.54 |
| V2 | -102.715 | -0.12 | -7.43 | -4.98 |
| V3 | -103.098 | +0.26 | -4.96 | +8.09 |
| V4 | -103.066 | +0.23 | -5.72 | +4.49 |
| V5 | -102.765 | -0.07 | -7.14 | +0.87 |
| V6 | -102.842 | 0.00 | -7.57 | -0.23 |
| V7 | -102.900 | +0.06 | -8.68 | -7.16 |
| V8 | -102.951 | +0.11 | -4.76 | +12.27 |
| V9 | -102.910 | +0.07 | -6.21 | +6.26 |
| V10 | -103.035 | +0.20 | -3.37 | +15.92 |
| V11 | -102.712 | -0.13 | -6.01 | +7.09 |
| V12 | -102.693 | -0.14 | -7.98 | -2.56 |
| Po1 | -65.367 | +0.61 | +2.56 | -17.92 |
| Po2 | -65.277 | +0.52 | +2.52 | -16.93 |
| Po3 | -64.425 | -0.33 | +5.39 | +37.83 |
| Po4 | -64.956 | +0.20 | +7.01 | +48.51 |
| Po5 | -64.552 | -0.20 | +6.43 | +38.44 |
| Po6 | -64.749 | -0.01 | +6.87 | +46.87 |
| Po7 | -64.142 | -0.61 | +8.76 | +14.66 |
| Po8 | -64.105 | -0.65 | +8.18 | +13.47 |
| Po9 | -64.096 | -0.66 | +8.68 | +17.29 |
| Po10 | -64.064 | -0.69 | +8.97 | +14.69 |
| Po11 | -65.424 | +0.67 | +2.40 | -19.41 |
| Po12 | -65.282 | +0.53 | +2.37 | -18.57 |
| Po13 | -65.331 | +0.58 | +2.43 | -19.04 |
| Po14 | -65.228 | +0.47 | +2.66 | -18.88 |
| Po15 | -64.924 | +0.17 | +7.98 | +47.60 |
| Po16 | -64.689 | -0.07 | +6.67 | +42.96 |
| Po17 | -65.054 | +0.30 | +7.80 | +47.42 |
| Po18 | -64.800 | +0.04 | +5.05 | +36.77 |
| Po19 | -64.205 | -0.55 | +8.81 | +19.22 |
| Po20 | -64.268 | -0.49 | +8.09 | +12.08 |
| Po21 | -64.172 | -0.58 | +8.86 | +14.43 |
| Po22 | -64.129 | -0.63 | +8.98 | +16.39 |
| Po23 | -65.214 | +0.46 | +2.25 | -18.22 |
| Po24 | -65.260 | +0.50 | +2.12 | -19.34 |
| Po25 | -65.168 | +0.41 | +2.70 | -16.92 |
| Po26 | -65.325 | +0.57 | +2.26 | -17.98 |
| Po27 | -64.936 | +0.18 | +7.76 | +51.28 |
| Po28 | -64.840 | +0.08 | +8.03 | +47.75 |
| Po29 | -64.986 | +0.23 | +6.57 | +43.14 |
| Po30 | -64.717 | -0.04 | +7.82 | +46.68 |
| Po31 | -64.146 | -0.61 | +8.75 | +13.55 |
| Po32 | -64.470 | -0.29 | +9.19 | +25.56 |
| Po33 | -64.027 | -0.73 | +8.62 | +17.51 |
| Po34 | -64.305 | -0.45 | +8.99 | +21.57 |
| Po35 | -65.279 | +0.52 | +2.52 | -17.34 |
| Po36 | -65.307 | +0.55 | +2.47 | -16.99 |

The Madelung potentials are Ewald sums over point charges at the other nuclei. A higher one binds electrons more tightly, but it leaves out the atom's own charge and the shapes of its neighbours, so it need not follow small shifts. Their energy, E = ½ Σ qV, is -3.73 eV per atom with the Bader charges and -12.46 with the nominal ones.

## Thermal conductivity of the lattice of polymorph S40

The potential here is PET-MAD (pet-mad-s v1.6.0), an open one that learned r²SCAN and covers these elements. It has no spin–orbit coupling, and no bar covers that. Po is given a mass of 208.98, and the heat and damage of radioactive decay are left out.

Phonons carry heat in two ways. Each mode travels as a particle until it is scattered, which gives κ = Σ c·v·v·τ/V from its heat capacity c, group velocity v and lifetime τ. Where branches lie closer together than their widths, heat also passes between them like a wave. That second part, the coherence, comes from the terms of the Green–Kubo formula that join two different branches at one wave vector, each weighted by a Lorentzian of their difference in frequency with the sum of their widths. It is negligible in simple crystals, but its share grows with temperature, and it can dominate in large or soft cells. Both need the modes' widths, and so the cubic part of the energy.

### Polymorph S40

The structure (60 atoms in the primitive cell) is at rest in the potential, and its harmonic constants come from a supercell of 240 atoms.

#### How anharmonic it is

Six supercells were drawn at each temperature from the harmonic phonons' own distribution of displacements, with zero-point motion and without modes under 0.3 THz. The measure is the rms of the force that the harmonic constants miss, over the rms of the whole force. Perturbation theory is taken here to be rough where that passes 0.4.

| T (K) | All atoms | V | Sr | Po |
| --- | --- | --- | --- | --- |
| 100 | 0.239 | 0.282 | 0.183 | 0.207 |
| 300 | 0.465 | 0.611 | 0.307 | 0.363 |
| 600 | 0.636 | 0.726 | 0.421 | 0.586 |

#### Third-order force constants

Each atom of the primitive cell was moved by ±0.03 Å along each axis, together with each atom within 7.05 Å of it, in a supercell of 180 atoms. That took 99,648 supercells. From the force F on a third atom, Φ = −[F(+,+) − F(+,−) − F(−,+) + F(−,−)]/(4h²), where h is the step. The constants were kept for the 61,500 ordered sets of three atoms, the first in the primitive cell, that all lie within that range of one another. They should not depend on the order of the three, and averaging over the orders changed them by 0.81%. They should also sum to zero over any one atom, since moving the whole crystal costs nothing. The cut-off breaks that rule slightly, and restoring it changed them by 2.78%.

#### Widths

A mode decays into two others, or merges with one, at a rate given by the golden rule, and its width is that rate over 2π. The sum runs over a mesh of 72 wave vectors, of which 38 are distinct, with tetrahedra for the conservation of energy. Natural isotopes add a width that doesn't depend on temperature. Widths here are full widths in THz, and a lifetime is τ = 1/(2π × width). These are the optical modes at Γ. The rule fails for a mode that is wider than its frequency, and overstates the isotopes' width in a flat branch. No separate long-range electric term is added to the phonons, so the splitting of longitudinal from transverse optical modes is missing at Γ and rough near it.

| Mode | THz | Width at 100 K | 300 K | 600 K | From isotopes | Lifetime at 300 K (ps) |
| --- | --- | --- | --- | --- | --- | --- |
| 4 | 0.57 | 0.2856 | overdamped | overdamped | 0.0000 | overdamped |
| 5 | 0.60 | 0.2980 | overdamped | overdamped | 0.0000 | overdamped |
| 6 | 0.66 | 0.3329 | overdamped | overdamped | 0.0000 | overdamped |
| 7 | 0.68 | 0.0805 | 0.2444 | 0.4893 | 0.0000 | 0.651 |
| 8 | 0.74 | 0.2633 | overdamped | overdamped | 0.0000 | overdamped |
| 9 | 0.77 | 0.2611 | overdamped | overdamped | 0.0000 | overdamped |
| 10 | 0.79 | 0.4065 | overdamped | overdamped | 0.0000 | overdamped |
| 11 | 0.85 | 0.1594 | 0.4878 | overdamped | 0.0000 | 0.326 |
| 12 | 0.87 | 0.1437 | 0.4374 | overdamped | 0.0000 | 0.364 |
| 13 | 0.91 | 0.0334 | 0.1024 | 0.2052 | 0.0000 | 1.55 |
| 14 | 0.95 | 0.1653 | 0.5012 | overdamped | 0.0000 | 0.318 |
| 15 | 1.01 | 0.0591 | 0.1801 | 0.3609 | 0.0000 | 0.883 |
| 16 | 1.05 | 0.1004 | 0.3046 | 0.6100 | 0.0000 | 0.522 |
| 17 | 1.08 | 0.0796 | 0.2437 | 0.4884 | 0.0000 | 0.653 |
| 18 | 1.10 | 0.2570 | 0.7761 | overdamped | 0.0000 | 0.205 |
| 19 | 1.12 | 0.2391 | 0.7201 | overdamped | 0.0000 | 0.221 |
| 20 | 1.15 | 0.1033 | 0.3138 | 0.6284 | 0.0000 | 0.507 |
| 21 | 1.20 | 0.1561 | 0.4714 | 0.9434 | 0.0000 | 0.338 |
| 22 | 1.21 | 0.1176 | 0.3580 | 0.7170 | 0.0000 | 0.445 |
| 23 | 1.24 | 0.1085 | 0.3282 | 0.6569 | 0.0000 | 0.485 |
| 24 | 1.25 | 0.0653 | 0.2008 | 0.4028 | 0.0000 | 0.792 |
| 25 | 1.27 | 0.0788 | 0.2387 | 0.4778 | 0.0000 | 0.667 |
| 26 | 1.28 | 0.0468 | 0.1428 | 0.2860 | 0.0000 | 1.11 |
| 27 | 1.29 | 0.0882 | 0.2670 | 0.5344 | 0.0000 | 0.596 |
| 28 | 1.30 | 0.0744 | 0.2258 | 0.4522 | 0.0000 | 0.705 |
| 29 | 1.33 | 0.0824 | 0.2510 | 0.5030 | 0.0000 | 0.634 |
| 30 | 1.34 | 0.0715 | 0.2177 | 0.4361 | 0.0000 | 0.731 |
| 31 | 1.35 | 0.0618 | 0.1886 | 0.3778 | 0.0000 | 0.844 |
| 32 | 1.35 | 0.0499 | 0.1525 | 0.3056 | 0.0000 | 1.04 |
| 33 | 1.38 | 0.0619 | 0.1877 | 0.3758 | 0.0000 | 0.848 |
| 34 | 1.39 | 0.0413 | 0.1264 | 0.2533 | 0.0000 | 1.26 |
| 35 | 1.41 | 0.0492 | 0.1501 | 0.3007 | 0.0000 | 1.06 |
| 36 | 1.41 | 0.0594 | 0.1813 | 0.3633 | 0.0000 | 0.878 |
| 37 | 1.43 | 0.1102 | 0.3337 | 0.6682 | 0.0000 | 0.477 |
| 38 | 1.45 | 0.0590 | 0.1797 | 0.3599 | 0.0000 | 0.886 |
| 39 | 1.45 | 0.0560 | 0.1713 | 0.3434 | 0.0000 | 0.929 |
| 40 | 1.47 | 0.0704 | 0.2140 | 0.4285 | 0.0000 | 0.744 |
| 41 | 1.48 | 0.0405 | 0.1240 | 0.2486 | 0.0000 | 1.28 |
| 42 | 1.49 | 0.0608 | 0.1847 | 0.3698 | 0.0000 | 0.862 |
| 43 | 1.51 | 0.0714 | 0.2163 | 0.4332 | 0.0000 | 0.736 |
| 44 | 1.52 | 0.0404 | 0.1237 | 0.2480 | 0.0000 | 1.29 |
| 45 | 1.53 | 0.0457 | 0.1393 | 0.2791 | 0.0000 | 1.14 |
| 46 | 1.54 | 0.0555 | 0.1690 | 0.3385 | 0.0000 | 0.942 |
| 47 | 1.54 | 0.0868 | 0.2642 | 0.5294 | 0.0000 | 0.602 |
| 48 | 1.56 | 0.1119 | 0.3375 | 0.6755 | 0.0000 | 0.472 |
| 49 | 1.57 | 0.0436 | 0.1330 | 0.2664 | 0.0000 | 1.20 |
| 50 | 1.60 | 0.0636 | 0.1927 | 0.3858 | 0.0000 | 0.826 |
| 51 | 1.63 | 0.0635 | 0.1932 | 0.3871 | 0.0000 | 0.824 |
| 52 | 1.64 | 0.0524 | 0.1608 | 0.3225 | 0.0000 | 0.990 |
| 53 | 1.64 | 0.0417 | 0.1283 | 0.2573 | 0.0000 | 1.24 |
| 54 | 1.65 | 0.0560 | 0.1706 | 0.3418 | 0.0000 | 0.933 |
| 55 | 1.65 | 0.0526 | 0.1597 | 0.3199 | 0.0000 | 0.996 |
| 56 | 1.66 | 0.0459 | 0.1414 | 0.2836 | 0.0000 | 1.13 |
| 57 | 1.69 | 0.0581 | 0.1771 | 0.3547 | 0.0000 | 0.899 |
| 58 | 1.69 | 0.0469 | 0.1430 | 0.2866 | 0.0000 | 1.11 |
| 59 | 1.70 | 0.0546 | 0.1654 | 0.3311 | 0.0000 | 0.962 |
| 60 | 1.71 | 0.0548 | 0.1670 | 0.3347 | 0.0000 | 0.953 |
| 61 | 1.74 | 0.0609 | 0.1848 | 0.3700 | 0.0000 | 0.861 |
| 62 | 1.75 | 0.0837 | 0.2544 | 0.5098 | 0.0000 | 0.625 |
| 63 | 1.77 | 0.0538 | 0.1661 | 0.3331 | 0.0000 | 0.958 |
| 64 | 1.79 | 0.0629 | 0.1929 | 0.3868 | 0.0000 | 0.825 |
| 65 | 1.80 | 0.0551 | 0.1683 | 0.3372 | 0.0000 | 0.946 |
| 66 | 1.82 | 0.0641 | 0.1945 | 0.3894 | 0.0000 | 0.818 |
| 67 | 1.83 | 0.0559 | 0.1709 | 0.3424 | 0.0000 | 0.931 |
| 68 | 1.84 | 0.0448 | 0.1368 | 0.2741 | 0.0000 | 1.16 |
| 69 | 1.85 | 0.0410 | 0.1254 | 0.2512 | 0.0000 | 1.27 |
| 70 | 1.87 | 0.0393 | 0.1198 | 0.2400 | 0.0000 | 1.33 |
| 71 | 1.88 | 0.0351 | 0.1074 | 0.2152 | 0.0000 | 1.48 |
| 72 | 1.89 | 0.0457 | 0.1399 | 0.2804 | 0.0000 | 1.14 |
| 73 | 1.90 | 0.0576 | 0.1743 | 0.3489 | 0.0000 | 0.913 |
| 74 | 1.92 | 0.0817 | 0.2477 | 0.4961 | 0.0000 | 0.642 |
| 75 | 1.93 | 0.0554 | 0.1679 | 0.3363 | 0.0000 | 0.948 |
| 76 | 1.95 | 0.0712 | 0.2153 | 0.4309 | 0.0000 | 0.739 |
| 77 | 1.97 | 0.0680 | 0.2057 | 0.4118 | 0.0000 | 0.774 |
| 78 | 1.98 | 0.0772 | 0.2331 | 0.4666 | 0.0000 | 0.683 |
| 79 | 2.00 | 0.0440 | 0.1341 | 0.2687 | 0.0000 | 1.19 |
| 80 | 2.02 | 0.0539 | 0.1659 | 0.3326 | 0.0000 | 0.960 |
| 81 | 2.06 | 0.0709 | 0.2141 | 0.4286 | 0.0000 | 0.743 |
| 82 | 2.08 | 0.0649 | 0.1965 | 0.3935 | 0.0000 | 0.810 |
| 83 | 2.08 | 0.0729 | 0.2195 | 0.4391 | 0.0000 | 0.725 |
| 84 | 2.10 | 0.0804 | 0.2428 | 0.4859 | 0.0000 | 0.656 |
| 85 | 2.13 | 0.0502 | 0.1523 | 0.3050 | 0.0000 | 1.04 |
| 86 | 2.15 | 0.0577 | 0.1750 | 0.3504 | 0.0000 | 0.909 |
| 87 | 2.18 | 0.0619 | 0.1904 | 0.3821 | 0.0000 | 0.836 |
| 88 | 2.19 | 0.0656 | 0.2021 | 0.4056 | 0.0000 | 0.787 |
| 89 | 2.23 | 0.0613 | 0.1906 | 0.3831 | 0.0000 | 0.835 |
| 90 | 2.25 | 0.0778 | 0.2357 | 0.4719 | 0.0000 | 0.675 |
| 91 | 2.25 | 0.0588 | 0.1798 | 0.3603 | 0.0000 | 0.885 |
| 92 | 2.27 | 0.0476 | 0.1453 | 0.2912 | 0.0000 | 1.10 |
| 93 | 2.30 | 0.0767 | 0.2319 | 0.4643 | 0.0001 | 0.686 |
| 94 | 2.35 | 0.0786 | 0.2356 | 0.4712 | 0.0004 | 0.674 |
| 95 | 2.36 | 0.0508 | 0.1535 | 0.3072 | 0.0002 | 1.04 |
| 96 | 2.38 | 0.0734 | 0.2243 | 0.4498 | 0.0001 | 0.709 |
| 97 | 2.41 | 0.0630 | 0.1902 | 0.3809 | 0.0004 | 0.835 |
| 98 | 2.44 | 0.0502 | 0.1520 | 0.3044 | 0.0007 | 1.04 |
| 99 | 2.46 | 0.0524 | 0.1590 | 0.3185 | 0.0001 | 1.00 |
| 100 | 2.48 | 0.0723 | 0.2220 | 0.4454 | 0.0000 | 0.717 |
| 101 | 2.50 | 0.0773 | 0.2352 | 0.4711 | 0.0002 | 0.676 |
| 102 | 2.52 | 0.0549 | 0.1653 | 0.3307 | 0.0005 | 0.960 |
| 103 | 2.56 | 0.0725 | 0.2178 | 0.4358 | 0.0006 | 0.729 |
| 104 | 2.59 | 0.0608 | 0.1825 | 0.3652 | 0.0006 | 0.869 |
| 105 | 2.62 | 0.0881 | 0.2662 | 0.5328 | 0.0003 | 0.597 |
| 106 | 2.63 | 0.0691 | 0.2134 | 0.4285 | 0.0002 | 0.745 |
| 107 | 2.67 | 0.0739 | 0.2230 | 0.4463 | 0.0007 | 0.712 |
| 108 | 2.67 | 0.0926 | 0.2799 | 0.5604 | 0.0001 | 0.568 |
| 109 | 2.71 | 0.0590 | 0.1762 | 0.3522 | 0.0006 | 0.900 |
| 110 | 2.74 | 0.0731 | 0.2192 | 0.4385 | 0.0001 | 0.726 |
| 111 | 2.74 | 0.0714 | 0.2187 | 0.4387 | 0.0002 | 0.727 |
| 112 | 2.76 | 0.0691 | 0.2074 | 0.4149 | 0.0003 | 0.766 |
| 113 | 2.79 | 0.0661 | 0.1987 | 0.3976 | 0.0013 | 0.796 |
| 114 | 2.81 | 0.0643 | 0.1916 | 0.3829 | 0.0006 | 0.828 |
| 115 | 2.84 | 0.0776 | 0.2372 | 0.4756 | 0.0005 | 0.670 |
| 116 | 2.85 | 0.0572 | 0.1700 | 0.3396 | 0.0006 | 0.933 |
| 117 | 2.91 | 0.0571 | 0.1698 | 0.3393 | 0.0005 | 0.935 |
| 118 | 2.91 | 0.0580 | 0.1726 | 0.3450 | 0.0014 | 0.915 |
| 119 | 2.95 | 0.0644 | 0.1908 | 0.3813 | 0.0003 | 0.833 |
| 120 | 2.99 | 0.0603 | 0.1791 | 0.3580 | 0.0003 | 0.887 |
| 121 | 3.02 | 0.0763 | 0.2263 | 0.4521 | 0.0006 | 0.702 |
| 122 | 3.02 | 0.0978 | 0.2933 | 0.5867 | 0.0003 | 0.542 |
| 123 | 3.05 | 0.0728 | 0.2178 | 0.4357 | 0.0007 | 0.728 |
| 124 | 3.09 | 0.0631 | 0.1862 | 0.3718 | 0.0010 | 0.850 |
| 125 | 3.10 | 0.0582 | 0.1712 | 0.3419 | 0.0022 | 0.918 |
| 126 | 3.13 | 0.0779 | 0.2315 | 0.4626 | 0.0005 | 0.686 |
| 127 | 3.15 | 0.0622 | 0.1834 | 0.3662 | 0.0014 | 0.861 |
| 128 | 3.17 | 0.0614 | 0.1805 | 0.3604 | 0.0003 | 0.880 |
| 129 | 3.19 | 0.0651 | 0.1946 | 0.3893 | 0.0014 | 0.812 |
| 130 | 3.20 | 0.0773 | 0.2293 | 0.4581 | 0.0009 | 0.692 |
| 131 | 3.24 | 0.0539 | 0.1594 | 0.3184 | 0.0014 | 0.990 |
| 132 | 3.26 | 0.0716 | 0.2124 | 0.4244 | 0.0007 | 0.747 |
| 133 | 3.27 | 0.0606 | 0.1791 | 0.3577 | 0.0011 | 0.883 |
| 134 | 3.29 | 0.0980 | 0.2893 | 0.5778 | 0.0004 | 0.549 |
| 135 | 3.32 | 0.0577 | 0.1692 | 0.3377 | 0.0000 | 0.941 |
| 136 | 3.37 | 0.0940 | 0.2821 | 0.5644 | 0.0002 | 0.564 |
| 137 | 3.39 | 0.1766 | 0.5272 | 1.0542 | 0.0001 | 0.302 |
| 138 | 3.39 | 0.0624 | 0.1828 | 0.3649 | 0.0099 | 0.826 |
| 139 | 3.43 | 0.0822 | 0.2436 | 0.4869 | 0.0000 | 0.653 |
| 140 | 3.48 | 0.0881 | 0.2608 | 0.5212 | 0.0000 | 0.610 |
| 141 | 3.51 | 0.0847 | 0.2511 | 0.5020 | 0.0077 | 0.615 |
| 142 | 3.57 | 0.0956 | 0.2851 | 0.5702 | 0.0034 | 0.552 |
| 143 | 3.63 | 0.1107 | 0.3332 | 0.6671 | 0.0011 | 0.476 |
| 144 | 3.64 | 0.0536 | 0.1565 | 0.3122 | 0.0000 | 1.02 |
| 145 | 3.88 | 0.0512 | 0.1494 | 0.2981 | 0.0000 | 1.07 |
| 146 | 3.99 | 0.2601 | 0.8015 | 1.6081 | 0.0055 | 0.197 |
| 147 | 4.06 | 0.0650 | 0.1887 | 0.3762 | 0.0033 | 0.829 |
| 148 | 4.45 | 0.2576 | 0.8081 | 1.6272 | 0.0005 | 0.197 |
| 149 | 4.50 | 0.1721 | 0.5346 | 1.0736 | 0.0000 | 0.298 |
| 150 | 4.69 | 0.1271 | 0.3902 | 0.7829 | 0.0001 | 0.408 |
| 151 | 4.81 | 0.1610 | 0.4886 | 0.9790 | 0.0000 | 0.326 |
| 152 | 4.92 | 0.2174 | 0.6402 | 1.2787 | 0.0000 | 0.249 |
| 153 | 5.01 | 0.1841 | 0.5457 | 1.0909 | 0.0000 | 0.292 |
| 154 | 5.06 | 0.1963 | 0.6010 | 1.2054 | 0.0002 | 0.265 |
| 155 | 5.18 | 0.2830 | 0.8507 | 1.7026 | 0.0003 | 0.187 |
| 156 | 5.29 | 0.1145 | 0.3341 | 0.6669 | 0.0022 | 0.473 |
| 157 | 5.43 | 0.1934 | 0.5853 | 1.1722 | 0.0006 | 0.272 |
| 158 | 5.51 | 0.4513 | 1.3248 | 2.6443 | 0.0007 | 0.120 |
| 159 | 5.75 | 0.1370 | 0.4188 | 0.8400 | 0.0016 | 0.379 |
| 160 | 5.99 | 0.2213 | 0.6544 | 1.3073 | 0.0009 | 0.243 |
| 161 | 6.07 | 0.2000 | 0.5736 | 1.1426 | 0.0001 | 0.277 |
| 162 | 6.18 | 0.1295 | 0.3763 | 0.7507 | 0.0004 | 0.422 |
| 163 | 6.27 | 0.1609 | 0.4764 | 0.9523 | 0.0004 | 0.334 |
| 164 | 6.47 | 0.1253 | 0.3570 | 0.7105 | 0.0000 | 0.446 |
| 165 | 6.63 | 0.1711 | 0.5103 | 1.0213 | 0.0038 | 0.310 |
| 166 | 6.71 | 0.1367 | 0.4139 | 0.8298 | 0.0024 | 0.382 |
| 167 | 6.97 | 0.1177 | 0.3479 | 0.6953 | 0.0000 | 0.457 |
| 168 | 7.14 | 0.1297 | 0.3784 | 0.7554 | 0.0032 | 0.417 |
| 169 | 7.18 | 0.1530 | 0.4360 | 0.8679 | 0.0002 | 0.365 |
| 170 | 7.31 | 0.1709 | 0.4929 | 0.9827 | 0.0008 | 0.322 |
| 171 | 7.34 | 0.1803 | 0.5043 | 1.0017 | 0.0009 | 0.315 |
| 172 | 7.69 | 0.2145 | 0.6064 | 1.2061 | 0.0008 | 0.262 |
| 173 | 7.79 | 0.0890 | 0.2431 | 0.4815 | 0.0000 | 0.655 |
| 174 | 8.06 | 0.1933 | 0.5455 | 1.0846 | 0.0009 | 0.291 |
| 175 | 8.14 | 0.1051 | 0.2950 | 0.5865 | 0.0330 | 0.485 |
| 176 | 8.81 | 0.2162 | 0.5943 | 1.1776 | 0.0000 | 0.268 |
| 177 | 8.93 | 0.1273 | 0.3453 | 0.6829 | 0.0001 | 0.461 |
| 178 | 9.12 | 0.2379 | 0.6035 | 1.1835 | 0.0004 | 0.264 |
| 179 | 9.37 | 0.1886 | 0.4882 | 0.9600 | 0.0055 | 0.322 |
| 180 | 9.81 | 0.0894 | 0.2218 | 0.4335 | 0.0000 | 0.718 |

Over the whole mesh at 300 K, with the branches numbered by frequency and the means weighted by heat capacity:

| Branch | Mean THz | Heat capacity (kJ/(m³ K)) | Mean speed (km/s) | Mean width (THz) | Particle conductivity (mW/(m K)) |
| --- | --- | --- | --- | --- | --- |
| 1 | 0.31 | 6.1 | 1.052 | overdamped | 1.8 |
| 2 | 0.41 | 7.0 | 0.676 | overdamped | 3.8 |
| 3 | 0.50 | 7.0 | 0.709 | overdamped | 1.3 |
| 4 | 0.56 | 7.1 | 0.379 | 0.5396 | 0.3 |
| 5 | 0.60 | 7.1 | 0.316 | 0.5775 | 0.1 |
| 6 | 0.65 | 7.1 | 0.372 | 0.5555 | 0.2 |
| 7 | 0.69 | 7.1 | 0.506 | 0.5126 | 0.4 |
| 8 | 0.74 | 7.1 | 0.403 | 0.5615 | 0.3 |
| 9 | 0.78 | 7.1 | 0.429 | 0.5586 | 0.3 |
| 10 | 0.82 | 7.1 | 0.390 | 0.4841 | 0.2 |
| 11 | 0.86 | 7.1 | 0.293 | 0.4739 | 0.1 |
| 12 | 0.90 | 7.1 | 0.323 | 0.5164 | 0.2 |
| 13 | 0.93 | 7.1 | 0.339 | 0.4227 | 0.2 |
| 14 | 0.96 | 7.1 | 0.284 | 0.3923 | 0.1 |
| 15 | 0.98 | 7.1 | 0.335 | 0.5033 | 0.1 |
| 16 | 1.01 | 7.1 | 0.311 | 0.4530 | 0.2 |
| 17 | 1.04 | 7.1 | 0.324 | 0.4556 | 0.2 |
| 18 | 1.06 | 7.1 | 0.276 | 0.4476 | 0.1 |
| 19 | 1.08 | 7.1 | 0.317 | 0.4494 | 0.2 |
| 20 | 1.11 | 7.1 | 0.249 | 0.5471 | 0.1 |
| 21 | 1.13 | 7.1 | 0.233 | 0.3900 | 0.1 |
| 22 | 1.15 | 7.1 | 0.232 | 0.4167 | 0.1 |
| 23 | 1.17 | 7.1 | 0.203 | 0.4545 | 0.1 |
| 24 | 1.19 | 7.1 | 0.206 | 0.2935 | 0.1 |
| 25 | 1.21 | 7.1 | 0.243 | 0.2858 | 0.1 |
| 26 | 1.23 | 7.1 | 0.307 | 0.2502 | 0.2 |
| 27 | 1.25 | 7.1 | 0.223 | 0.2798 | 0.1 |
| 28 | 1.27 | 7.1 | 0.224 | 0.2555 | 0.1 |
| 29 | 1.29 | 7.1 | 0.200 | 0.2546 | 0.1 |
| 30 | 1.31 | 7.1 | 0.192 | 0.2186 | 0.1 |
| 31 | 1.33 | 7.1 | 0.199 | 0.2341 | 0.1 |
| 32 | 1.34 | 7.1 | 0.183 | 0.2432 | 0.1 |
| 33 | 1.36 | 7.1 | 0.212 | 0.2172 | 0.1 |
| 34 | 1.38 | 7.1 | 0.189 | 0.2215 | 0.1 |
| 35 | 1.40 | 7.1 | 0.198 | 0.2166 | 0.1 |
| 36 | 1.41 | 7.1 | 0.163 | 0.2272 | 0.1 |
| 37 | 1.43 | 7.1 | 0.143 | 0.2227 | 0.1 |
| 38 | 1.45 | 7.1 | 0.155 | 0.2014 | 0.1 |
| 39 | 1.46 | 7.1 | 0.164 | 0.2112 | 0.1 |
| 40 | 1.48 | 7.1 | 0.191 | 0.1884 | 0.1 |
| 41 | 1.49 | 7.1 | 0.160 | 0.1861 | 0.1 |
| 42 | 1.50 | 7.1 | 0.176 | 0.1786 | 0.1 |
| 43 | 1.52 | 7.1 | 0.157 | 0.1835 | 0.1 |
| 44 | 1.53 | 7.1 | 0.173 | 0.1750 | 0.1 |
| 45 | 1.55 | 7.1 | 0.176 | 0.1855 | 0.1 |
| 46 | 1.56 | 7.0 | 0.167 | 0.1738 | 0.1 |
| 47 | 1.57 | 7.0 | 0.159 | 0.1843 | 0.1 |
| 48 | 1.59 | 7.0 | 0.139 | 0.1787 | 0.1 |
| 49 | 1.60 | 7.0 | 0.131 | 0.1794 | 0.0 |
| 50 | 1.62 | 7.0 | 0.152 | 0.1762 | 0.1 |
| 51 | 1.63 | 7.0 | 0.154 | 0.1700 | 0.1 |
| 52 | 1.64 | 7.0 | 0.168 | 0.1637 | 0.1 |
| 53 | 1.66 | 7.0 | 0.157 | 0.1658 | 0.1 |
| 54 | 1.67 | 7.0 | 0.176 | 0.1715 | 0.1 |
| 55 | 1.68 | 7.0 | 0.150 | 0.1713 | 0.1 |
| 56 | 1.70 | 7.0 | 0.157 | 0.1707 | 0.1 |
| 57 | 1.71 | 7.0 | 0.137 | 0.1724 | 0.1 |
| 58 | 1.72 | 7.0 | 0.150 | 0.1731 | 0.1 |
| 59 | 1.74 | 7.0 | 0.144 | 0.1729 | 0.1 |
| 60 | 1.75 | 7.0 | 0.167 | 0.1654 | 0.1 |
| 61 | 1.77 | 7.0 | 0.143 | 0.1608 | 0.1 |
| 62 | 1.78 | 7.0 | 0.115 | 0.1674 | 0.0 |
| 63 | 1.79 | 7.0 | 0.144 | 0.1671 | 0.1 |
| 64 | 1.81 | 7.0 | 0.145 | 0.1554 | 0.1 |
| 65 | 1.82 | 7.0 | 0.106 | 0.1785 | 0.0 |
| 66 | 1.84 | 7.0 | 0.161 | 0.1518 | 0.1 |
| 67 | 1.85 | 7.0 | 0.149 | 0.1608 | 0.1 |
| 68 | 1.87 | 7.0 | 0.168 | 0.1549 | 0.1 |
| 69 | 1.88 | 7.0 | 0.144 | 0.1569 | 0.1 |
| 70 | 1.89 | 7.0 | 0.169 | 0.1599 | 0.1 |
| 71 | 1.91 | 7.0 | 0.149 | 0.1594 | 0.1 |
| 72 | 1.92 | 7.0 | 0.157 | 0.1607 | 0.1 |
| 73 | 1.94 | 7.0 | 0.134 | 0.1599 | 0.1 |
| 74 | 1.96 | 7.0 | 0.160 | 0.1651 | 0.1 |
| 75 | 1.98 | 7.0 | 0.185 | 0.2039 | 0.1 |
| 76 | 1.99 | 7.0 | 0.231 | 0.1863 | 0.1 |
| 77 | 2.01 | 7.0 | 0.209 | 0.1656 | 0.1 |
| 78 | 2.03 | 7.0 | 0.228 | 0.1917 | 0.2 |
| 79 | 2.04 | 7.0 | 0.247 | 0.1952 | 0.2 |
| 80 | 2.06 | 7.0 | 0.211 | 0.2177 | 0.1 |
| 81 | 2.08 | 7.0 | 0.221 | 0.2109 | 0.1 |
| 82 | 2.10 | 7.0 | 0.283 | 0.1975 | 0.2 |
| 83 | 2.12 | 7.0 | 0.204 | 0.1755 | 0.1 |
| 84 | 2.14 | 7.0 | 0.238 | 0.1813 | 0.2 |
| 85 | 2.16 | 7.0 | 0.217 | 0.1884 | 0.1 |
| 86 | 2.18 | 7.0 | 0.202 | 0.1946 | 0.1 |
| 87 | 2.20 | 7.0 | 0.179 | 0.1978 | 0.1 |
| 88 | 2.22 | 7.0 | 0.182 | 0.1940 | 0.1 |
| 89 | 2.24 | 7.0 | 0.195 | 0.1876 | 0.1 |
| 90 | 2.26 | 7.0 | 0.180 | 0.1881 | 0.1 |
| 91 | 2.28 | 7.0 | 0.227 | 0.2008 | 0.1 |
| 92 | 2.30 | 7.0 | 0.263 | 0.1982 | 0.3 |
| 93 | 2.33 | 7.0 | 0.236 | 0.1933 | 0.2 |
| 94 | 2.36 | 7.0 | 0.254 | 0.1944 | 0.2 |
| 95 | 2.39 | 7.0 | 0.176 | 0.1873 | 0.1 |
| 96 | 2.41 | 7.0 | 0.244 | 0.1928 | 0.2 |
| 97 | 2.43 | 7.0 | 0.200 | 0.1845 | 0.2 |
| 98 | 2.46 | 7.0 | 0.179 | 0.1928 | 0.1 |
| 99 | 2.48 | 7.0 | 0.140 | 0.2040 | 0.0 |
| 100 | 2.50 | 7.0 | 0.123 | 0.2094 | 0.1 |
| 101 | 2.52 | 7.0 | 0.157 | 0.2048 | 0.1 |
| 102 | 2.54 | 7.0 | 0.181 | 0.2078 | 0.1 |
| 103 | 2.56 | 7.0 | 0.125 | 0.2032 | 0.0 |
| 104 | 2.59 | 7.0 | 0.140 | 0.2129 | 0.0 |
| 105 | 2.61 | 7.0 | 0.118 | 0.2445 | 0.0 |
| 106 | 2.64 | 7.0 | 0.102 | 0.2175 | 0.0 |
| 107 | 2.66 | 7.0 | 0.095 | 0.2235 | 0.0 |
| 108 | 2.69 | 7.0 | 0.111 | 0.2083 | 0.0 |
| 109 | 2.71 | 7.0 | 0.110 | 0.2038 | 0.0 |
| 110 | 2.73 | 7.0 | 0.098 | 0.2065 | 0.0 |
| 111 | 2.75 | 7.0 | 0.119 | 0.1980 | 0.0 |
| 112 | 2.77 | 7.0 | 0.139 | 0.1961 | 0.0 |
| 113 | 2.80 | 7.0 | 0.159 | 0.1968 | 0.1 |
| 114 | 2.82 | 7.0 | 0.177 | 0.1886 | 0.1 |
| 115 | 2.85 | 7.0 | 0.166 | 0.1991 | 0.1 |
| 116 | 2.86 | 7.0 | 0.164 | 0.1934 | 0.1 |
| 117 | 2.89 | 7.0 | 0.222 | 0.1903 | 0.2 |
| 118 | 2.91 | 7.0 | 0.217 | 0.1799 | 0.1 |
| 119 | 2.93 | 7.0 | 0.191 | 0.1825 | 0.1 |
| 120 | 2.96 | 7.0 | 0.189 | 0.1879 | 0.1 |
| 121 | 2.98 | 7.0 | 0.273 | 0.1916 | 0.2 |
| 122 | 3.01 | 7.0 | 0.185 | 0.2070 | 0.1 |
| 123 | 3.04 | 6.9 | 0.145 | 0.2291 | 0.1 |
| 124 | 3.06 | 6.9 | 0.118 | 0.2301 | 0.0 |
| 125 | 3.08 | 6.9 | 0.170 | 0.2019 | 0.1 |
| 126 | 3.10 | 6.9 | 0.128 | 0.1966 | 0.1 |
| 127 | 3.12 | 6.9 | 0.137 | 0.1961 | 0.1 |
| 128 | 3.15 | 6.9 | 0.172 | 0.1897 | 0.1 |
| 129 | 3.17 | 6.9 | 0.152 | 0.1956 | 0.1 |
| 130 | 3.19 | 6.9 | 0.134 | 0.2133 | 0.0 |
| 131 | 3.21 | 6.9 | 0.135 | 0.2151 | 0.0 |
| 132 | 3.23 | 6.9 | 0.152 | 0.2123 | 0.1 |
| 133 | 3.25 | 6.9 | 0.111 | 0.2089 | 0.0 |
| 134 | 3.28 | 6.9 | 0.083 | 0.2192 | 0.0 |
| 135 | 3.30 | 6.9 | 0.067 | 0.2081 | 0.0 |
| 136 | 3.35 | 6.9 | 0.091 | 0.3257 | 0.0 |
| 137 | 3.38 | 6.9 | 0.040 | 0.2888 | 0.0 |
| 138 | 3.40 | 6.9 | 0.041 | 0.3437 | 0.0 |
| 139 | 3.41 | 6.9 | 0.047 | 0.2763 | 0.0 |
| 140 | 3.46 | 6.9 | 0.049 | 0.2473 | 0.0 |
| 141 | 3.51 | 6.9 | 0.049 | 0.2502 | 0.0 |
| 142 | 3.56 | 6.9 | 0.110 | 0.2702 | 0.0 |
| 143 | 3.60 | 6.9 | 0.107 | 0.2938 | 0.0 |
| 144 | 3.62 | 6.9 | 0.076 | 0.2238 | 0.0 |
| 145 | 3.86 | 6.9 | 0.077 | 0.1533 | 0.0 |
| 146 | 3.99 | 6.9 | 0.005 | 0.8234 | 0.0 |
| 147 | 4.05 | 6.8 | 0.037 | 0.2331 | 0.0 |
| 148 | 4.44 | 6.8 | 0.040 | 0.7367 | 0.0 |
| 149 | 4.51 | 6.8 | 0.042 | 0.4874 | 0.0 |
| 150 | 4.70 | 6.8 | 0.034 | 0.3768 | 0.0 |
| 151 | 4.80 | 6.7 | 0.029 | 0.5096 | 0.0 |
| 152 | 4.93 | 6.7 | 0.015 | 0.6843 | 0.0 |
| 153 | 5.02 | 6.7 | 0.041 | 0.6398 | 0.0 |
| 154 | 5.06 | 6.7 | 0.054 | 0.5079 | 0.0 |
| 155 | 5.17 | 6.7 | 0.063 | 1.0943 | 0.0 |
| 156 | 5.29 | 6.7 | 0.011 | 0.3443 | 0.0 |
| 157 | 5.42 | 6.7 | 0.042 | 0.6155 | 0.0 |
| 158 | 5.51 | 6.6 | 0.017 | 1.1199 | 0.0 |
| 159 | 5.76 | 6.6 | 0.032 | 0.4323 | 0.0 |
| 160 | 5.98 | 6.6 | 0.048 | 0.6904 | 0.0 |
| 161 | 6.06 | 6.6 | 0.019 | 0.5475 | 0.0 |
| 162 | 6.17 | 6.5 | 0.069 | 0.4069 | 0.0 |
| 163 | 6.26 | 6.5 | 0.060 | 0.4452 | 0.0 |
| 164 | 6.45 | 6.5 | 0.034 | 0.4433 | 0.0 |
| 165 | 6.63 | 6.5 | 0.027 | 0.4996 | 0.0 |
| 166 | 6.71 | 6.4 | 0.019 | 0.4726 | 0.0 |
| 167 | 6.98 | 6.4 | 0.022 | 0.3352 | 0.0 |
| 168 | 7.14 | 6.4 | 0.019 | 0.3697 | 0.0 |
| 169 | 7.19 | 6.4 | 0.024 | 0.3695 | 0.0 |
| 170 | 7.31 | 6.3 | 0.043 | 0.5104 | 0.0 |
| 171 | 7.35 | 6.3 | 0.052 | 0.4729 | 0.0 |
| 172 | 7.69 | 6.3 | 0.053 | 0.5949 | 0.0 |
| 173 | 7.80 | 6.2 | 0.034 | 0.2031 | 0.0 |
| 174 | 8.05 | 6.2 | 0.054 | 0.4453 | 0.0 |
| 175 | 8.14 | 6.2 | 0.004 | 0.3568 | 0.0 |
| 176 | 8.82 | 6.0 | 0.062 | 0.5130 | 0.0 |
| 177 | 8.90 | 6.0 | 0.098 | 0.3994 | 0.0 |
| 178 | 9.11 | 6.0 | 0.043 | 0.5590 | 0.0 |
| 179 | 9.37 | 5.9 | 0.021 | 0.5139 | 0.0 |
| 180 | 9.78 | 5.8 | 0.090 | 0.2203 | 0.0 |

The heat capacity comes to 1.24 MJ/(m³ K), and the last column to 0.0206 W/(m K). The mean mode moves at 0.17 km/s. Weighted by the particle conductivity, the median speed is 0.57 km/s, the median lifetime 0.89 ps and the median mean free path 0.41 nm.

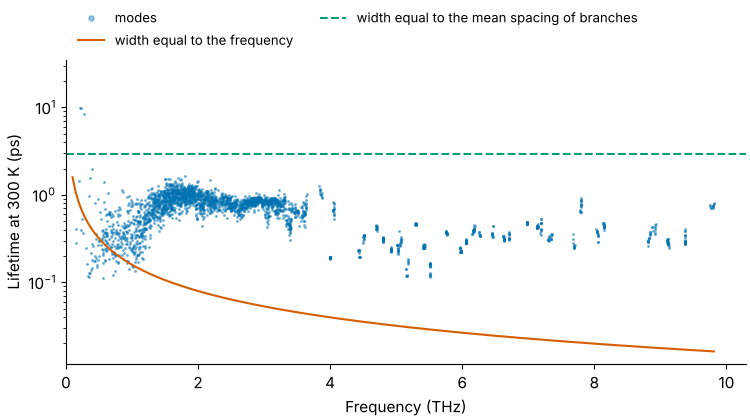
The lifetimes at 300 K of 2,500 modes of S40, picked at random from the mesh's distinct wave vectors. Modes below the dashed line overlap their neighbours, as do some above it where branches crowd. Below the solid line a mode would hardly oscillate, and 60 of those drawn lie there.

#### The conductivity

Conductivities are in W/(m K). x, y and z are the Cartesian axes in which the conventional cell's unit vectors are a = (1.000, −0.004, 0.000), b = (−0.305, 0.952, 0.001), c = (−0.005, −0.014, 1.000).

| T (K) | xx | yy | zz | yz | xz | xy | Mean as particles | Mean between branches | Mean in total | Width ÷ frequency, capped at 100%, mean by heat capacity |
| --- | --- | --- | --- | --- | --- | --- | --- | --- | --- | --- |
| 50 | 0.359 | 0.343 | 0.139 | −0.002 | 0.001 | 0.010 | 0.110 | 0.171 | 0.280 | 3.5% |
| 100 | 0.342 | 0.331 | 0.135 | −0.001 | 0.000 | 0.004 | 0.060 | 0.210 | 0.269 | 6.1% |
| 150 | 0.322 | 0.313 | 0.136 | −0.001 | 0.000 | 0.004 | 0.041 | 0.216 | 0.257 | 8.7% |
| 200 | 0.307 | 0.299 | 0.136 | −0.001 | 0.000 | 0.006 | 0.031 | 0.217 | 0.247 | 11.1% |
| 300 | 0.285 | 0.279 | 0.139 | −0.001 | −0.001 | 0.009 | 0.021 | 0.214 | 0.234 | 15.8% |
| 400 | 0.271 | 0.266 | 0.141 | −0.001 | −0.001 | 0.012 | 0.015 | 0.211 | 0.226 | 19.9% |
| 500 | 0.260 | 0.256 | 0.143 | −0.001 | −0.001 | 0.014 | 0.012 | 0.207 | 0.220 | 23.8% |
| 600 | 0.251 | 0.249 | 0.144 | −0.001 | −0.001 | 0.016 | 0.010 | 0.205 | 0.215 | 27.3% |
| 750 | 0.241 | 0.240 | 0.145 | −0.001 | −0.001 | 0.018 | 0.008 | 0.201 | 0.209 | 32.3% |
| 900 | 0.233 | 0.232 | 0.146 | −0.001 | −0.001 | 0.019 | 0.007 | 0.197 | 0.204 | 36.9% |

At 300 K the principal values are 0.139, 0.273 and 0.292, and the terms between branches give 91% of the mean. From 300 to 600 K the mean goes as T to the power −0.13, where particles with a classical heat capacity would give −1. The value at 50 K hangs on few modes, and is the least sure.

With the heat capacity C, the mean conductivity gives the diffusivity κ/C, which sets how fast a change of temperature spreads, and the effusivity √(κC), which sets how much heat a surface takes up.

| T (K) | κ (W/(m K)) | C (MJ/(m³ K)) | Diffusivity (mm²/s) | Effusivity (W √s/(m² K)) |
| --- | --- | --- | --- | --- |
| 100 | 0.269 | 1.06 | 0.254 | 530 |
| 300 | 0.234 | 1.24 | 0.189 | 540 |
| 600 | 0.215 | 1.27 | 0.170 | 520 |

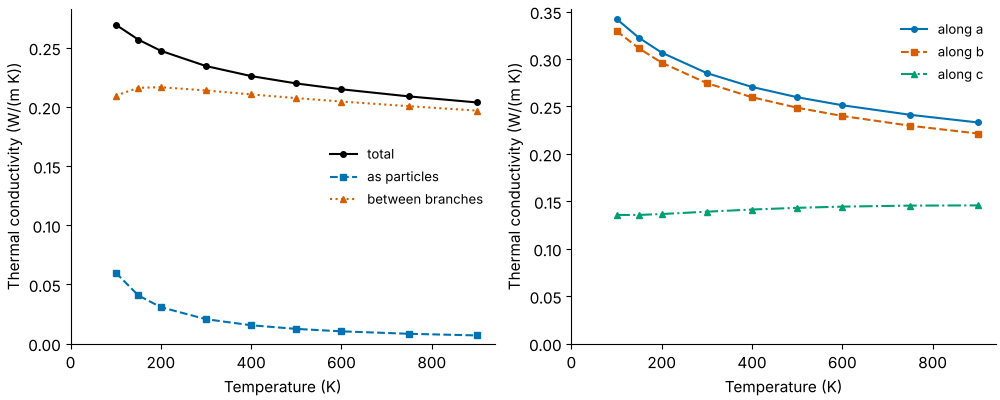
The lattice's thermal conductivity of S40, from the first run (on a mesh, with Lorentzian lines), as the mean over directions with its two parts (left), and in total along the conventional cell's axes (right).

#### Which phonons carry it

| Frequency (THz) | Particle conductivity at 300 K (mW/(m K)) |
| --- | --- |
| 0.00 to 0.49 | 6.6 |
| 0.49 to 0.98 | 2.7 |
| 0.98 to 1.47 | 2.7 |
| 1.47 to 1.96 | 2.6 |
| 1.96 to 2.45 | 3.4 |
| 2.45 to 2.94 | 1.5 |
| 2.94 to 3.43 | 1.1 |
| 3.43 to 3.93 | 0.1 |
| 3.93 to 4.42 | 0.0 |
| 4.42 to 4.91 | 0.0 |
| 4.91 to 5.40 | 0.0 |
| 5.40 to 5.89 | 0.0 |
| 5.89 to 6.38 | 0.0 |
| 6.38 to 6.87 | 0.0 |
| 6.87 to 7.36 | 0.0 |
| 7.36 to 7.85 | 0.0 |
| 7.85 to 8.34 | 0.0 |
| 8.34 to 8.83 | 0.0 |
| 8.83 to 9.32 | 0.0 |
| 9.32 to 9.81 | 0.0 |

| Mean free path up to (nm) | Share of the particle conductivity |
| --- | --- |
| 0.030 | 0.2% |
| 0.060 | 1.3% |
| 0.12 | 7.8% |
| 0.24 | 27.2% |
| 0.48 | 56.0% |
| 0.96 | 70.1% |
| 1.9 | 79.1% |
| 3.9 | 85.2% |
| 7.7 | 87.6% |

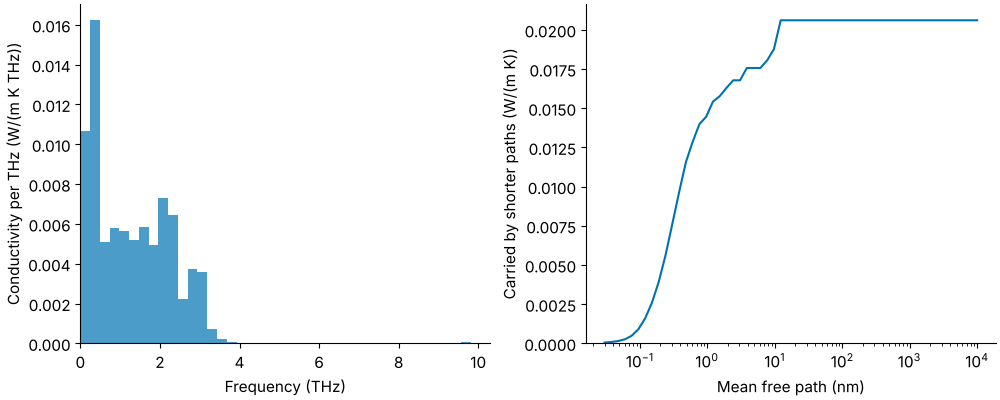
Which phonons of S40 carry the particle part of the conductivity at 300 K, by frequency (left) and accumulated over mean free path (right). Half of it comes from under 1.2 THz, and half from paths shorter than 0.41 nm.

Walls a distance L apart add a rate of about v/L to each mode. This is the mean conductivity with them, taking the terms between branches as unchanged, beside that of an isotopically pure crystal.

| T (K) | Large crystal | L = 10 nm | L = 30 nm | L = 100 nm | L = 1,000 nm | No isotopes |
| --- | --- | --- | --- | --- | --- | --- |
| 100 | 0.269 | 0.255 | 0.262 | 0.266 | 0.269 | 0.270 |
| 300 | 0.234 | 0.232 | 0.233 | 0.234 | 0.234 | 0.235 |
| 600 | 0.215 | 0.214 | 0.215 | 0.215 | 0.215 | 0.215 |

#### Convergence

At 300 K, as means over directions in W/(m K):

| Run | Wave vectors | Range of the constants (Å) | As particles | Between branches | Total |
| --- | --- | --- | --- | --- | --- |
| Main | 72 | 7.05 | 0.021 | 0.214 | 0.234 |
| Coarser mesh | 24 | 7.05 | 0.016 | 0.215 | 0.232 |
| Coarser mesh and shorter range | 24 | 5.78 | 0.022 | 0.218 | 0.241 |

The runs' differences give an error bar on the mean at 300 K. Where the finer mesh gives more, what a mesh misses is taken to go as its spacing.

| Source | Arithmetic | Change (W/(m K)) |
| --- | --- | --- |
| Mesh, carried on to an endless one | (0.234 − 0.232)/(∛(72/24) − 1) | 0.005 |
| Range of the constants | 0.241 − 0.232 | 0.009 |

The root of the sum of their squares is 0.010 W/(m K).

A finite mesh misses the longest sound waves, and relaxation times treat collisions that keep the crystal momentum as if they resisted the flow. Both tend to make the value too low, and leaving out four-phonon scattering and defects makes it too high.

### The polymorph's values

At 300 K the mean is 0.234 ± 0.010 W/(m K). That bar is the mean's alone, and covers the mesh and the range of the third-order constants, but those constants weren't tested against DFT for S40. It doesn't cover the harmonic supercell's size, four-phonon scattering, the shift of frequencies with temperature or defects, which may matter more.

At 300 K S40 conducts 0.285, 0.275 and 0.139 W/(m K) along its conventional axes a, b and c. Half of its particle part comes from mean free paths under 0.41 nm, and grains of 30 nm would bring the mean down to 0.233 W/(m K).

In S40 the modes' widths at 300 K average 16% of their frequencies, counting none as over 100%, and modes wider than their frequency hold 2.2% of the heat capacity. The theory takes the widths to be small, so the value is far rougher than its bar. For these phonons DFT's structure of S40 was relaxed afresh in PET-MAD, which changed it by −0.7% in volume and up to 0.84 Å in an atom's place. The phonons are those of the result, which can differ from the search's structure too. With the force constants interpolated between the supercell's own wave vectors, S40 has imaginary modes down to 0.19i THz, which are left out of any sum that meets them. At q = (0, 1/2, 0) in the conventional cell's reciprocal axes, interpolation gives 0.19i THz, and a supercell that holds that wave vector gives 0.37 THz. So that mode is an artefact of the interpolation. The potential has no spins, so magnetic order, its heat capacity and its coupling to the lattice are left out. In S40 47% of the rms force at 300 K isn't harmonic, so its values at that temperature and above are rough. No separate long-range electric term is added to the phonons, so the splitting of longitudinal from transverse optical modes is missing at Γ and rough near it. The values are for a perfect crystal, and assume that the phase survives at each temperature.

The terms between branches here have Lorentzian lines, which overstate the pairs of modes that lie far apart in frequency. A rough test took the modes as damped oscillators instead, with 16 wave vectors, a small supercell and the widths found before. At 300 K it lowers the mean conductivity of S40 by 12%, or 13% in the worst direction. So the values with Lorentzians are probably too high by about that much, which their bars don't cover.

These values are the first run's, whose Lorentzian lines overstate the terms between branches. Those of the later run, with no mesh and with damped oscillators, replace them.

## Powder patterns and thermal motion of polymorph S40

DFT here is VASP in r²SCAN+rVV10.

The potential here is PET-MAD (pet-mad-s v1.6.0), an open one that learned r²SCAN and covers these elements. It has no spin–orbit coupling, and no bar covers that. Po is given a mass of 208.98, and the heat and damage of radioactive decay are left out.

A powder pattern is how a laboratory would recognise the phase. The lines' places follow from the cell by Bragg's law, λ = 2d sin θ, and their strengths from the structure factor F = Σ f·exp(−2π² g·U·g)·exp(2πi g·r), summed over the atoms. Here g is the reciprocal vector of length 1/d, r an atom's place, U its tensor of mean square displacements, and f its scattering strength. For X-rays f starts at the atomic number and falls with sin θ/λ, and for neutrons it's a fixed length, which doesn't grow with the atomic number. Both come from standard tables for neutral, natural atoms. The wavelength is set to λ = 1.5406 Å (copper Kα₁) throughout.

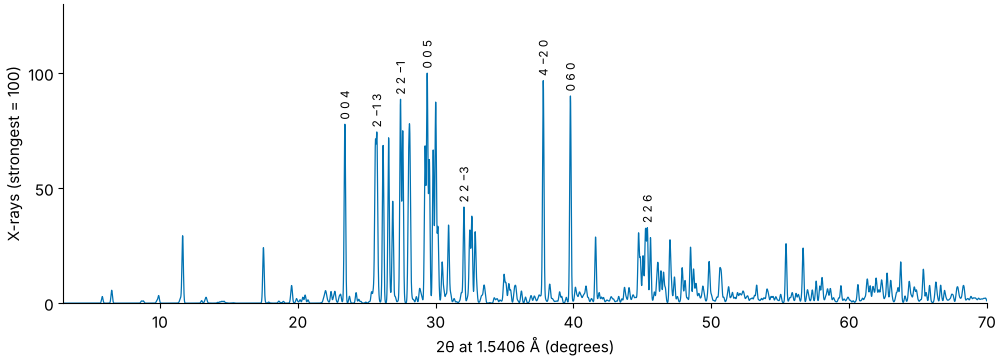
The calculated powder pattern of S40, for X-rays. Lines are given a full width of 0.12°, and some strong peaks are labelled, in the conventional cell of S40, by the reflection that adds the most at their top.

### Polymorph S40

DFT's static cell, in P1, has a = 9.511, b = 14.303 and c = 15.182 Å, with α = 90.7°, β = 90.3° and γ = 108.2°. No thermal expansion could be calculated for it, so that cell is used, and a warm sample's lines would shift.

#### Thermal motion

An atom of mass m has U = Σ E·e·e*/(m·ω²), averaged over the mesh's wave vectors and summed over the branches, where E is a mode's energy with its zero-point part and e the atom's part of its eigenvector. These come from PET-MAD's harmonic phonons, on a mesh of 8×6×6. A finite mesh misses a little of the longest waves' motion. At 300 K the distinct sites have the following, in Å², with B = 8π²U for the mean.

| Element and Wyckoff letter | x | y | z | Least U | Middle | Greatest | Mean U | B |
| --- | --- | --- | --- | --- | --- | --- | --- | --- |
| V a | 0.0321 | 0.8875 | 0.5704 | 0.0157 | 0.0182 | 0.0292 | 0.0210 | 1.66 |
| V a | 0.8762 | 0.0560 | 0.5773 | 0.0121 | 0.0166 | 0.0476 | 0.0254 | 2.01 |
| V a | 0.2515 | 0.7686 | 0.3897 | 0.0107 | 0.0166 | 0.0295 | 0.0190 | 1.50 |
| V a | 0.5518 | 0.3255 | 0.4100 | 0.0141 | 0.0220 | 0.0284 | 0.0215 | 1.70 |
| V a | 0.7371 | 0.3889 | 0.5685 | 0.0112 | 0.0169 | 0.0355 | 0.0212 | 1.67 |
| V a | 0.4046 | 0.4082 | 0.5772 | 0.0127 | 0.0184 | 0.0204 | 0.0172 | 1.36 |
| V a | 0.9560 | 0.1871 | 0.4105 | 0.0121 | 0.0165 | 0.0222 | 0.0169 | 1.34 |
| V a | 0.2155 | 0.5810 | 0.4222 | 0.0092 | 0.0246 | 0.0632 | 0.0323 | 2.55 |
| V a | 0.4119 | 0.7165 | 0.5717 | 0.0102 | 0.0146 | 0.0482 | 0.0243 | 1.92 |
| V a | 0.1254 | 0.6988 | 0.5535 | 0.0127 | 0.0170 | 0.0302 | 0.0199 | 1.57 |
| V a | 0.6271 | 0.5163 | 0.4131 | 0.0108 | 0.0168 | 0.0309 | 0.0195 | 1.54 |
| V a | 0.8352 | 0.9138 | 0.4144 | 0.0141 | 0.0166 | 0.0219 | 0.0175 | 1.39 |
| Sr a | 0.8188 | 0.8949 | 0.8109 | 0.0155 | 0.0169 | 0.0201 | 0.0175 | 1.38 |
| Sr a | 0.3270 | 0.9011 | 0.7917 | 0.0182 | 0.0193 | 0.0253 | 0.0209 | 1.65 |
| Sr a | 0.6593 | 0.0677 | 0.1782 | 0.0153 | 0.0211 | 0.0223 | 0.0196 | 1.54 |
| Sr a | 0.4882 | 0.7357 | 0.1699 | 0.0161 | 0.0168 | 0.0185 | 0.0171 | 1.35 |
| Sr a | 0.5027 | 0.2269 | 0.8006 | 0.0172 | 0.0218 | 0.0273 | 0.0221 | 1.74 |
| Sr a | 0.9790 | 0.2242 | 0.8063 | 0.0175 | 0.0199 | 0.0214 | 0.0196 | 1.55 |
| Sr a | 0.3339 | 0.4011 | 0.1732 | 0.0189 | 0.0195 | 0.0229 | 0.0204 | 1.61 |
| Sr a | 0.1580 | 0.0639 | 0.1751 | 0.0179 | 0.0195 | 0.0245 | 0.0206 | 1.63 |
| Sr a | 0.1545 | 0.5632 | 0.8156 | 0.0136 | 0.0161 | 0.0373 | 0.0223 | 1.76 |
| Sr a | 0.6488 | 0.5580 | 0.8151 | 0.0155 | 0.0162 | 0.0310 | 0.0209 | 1.65 |
| Sr a | 0.9955 | 0.7380 | 0.1731 | 0.0147 | 0.0165 | 0.0200 | 0.0171 | 1.35 |
| Sr a | 0.8177 | 0.3968 | 0.1751 | 0.0160 | 0.0180 | 0.0215 | 0.0185 | 1.46 |
| Po a | 0.0740 | 0.8980 | 0.9841 | 0.0146 | 0.0171 | 0.0359 | 0.0225 | 1.78 |
| Po a | 0.2398 | 0.7368 | 0.9909 | 0.0134 | 0.0163 | 0.0340 | 0.0212 | 1.68 |
| Po a | 0.6799 | 0.0546 | 0.4297 | 0.0149 | 0.0166 | 0.0252 | 0.0189 | 1.49 |
| Po a | 0.5231 | 0.6985 | 0.4038 | 0.0168 | 0.0195 | 0.0403 | 0.0255 | 2.02 |
| Po a | 0.4823 | 0.2315 | 0.5694 | 0.0164 | 0.0191 | 0.0274 | 0.0209 | 1.65 |
| Po a | 0.3334 | 0.8866 | 0.5428 | 0.0146 | 0.0189 | 0.0223 | 0.0186 | 1.47 |
| Po a | 0.4810 | 0.7242 | 0.7544 | 0.0107 | 0.0141 | 0.0170 | 0.0139 | 1.10 |
| Po a | 0.6674 | 0.0596 | 0.7229 | 0.0151 | 0.0180 | 0.0205 | 0.0179 | 1.41 |
| Po a | 0.3268 | 0.9018 | 0.2507 | 0.0131 | 0.0158 | 0.0185 | 0.0158 | 1.25 |
| Po a | 0.8211 | 0.8990 | 0.2325 | 0.0135 | 0.0147 | 0.0183 | 0.0155 | 1.22 |
| Po a | 0.4080 | 0.0633 | 0.9878 | 0.0163 | 0.0197 | 0.0292 | 0.0217 | 1.72 |
| Po a | 0.5695 | 0.8989 | 0.9854 | 0.0152 | 0.0156 | 0.0319 | 0.0209 | 1.65 |
| Po a | 0.7397 | 0.2312 | 0.9908 | 0.0153 | 0.0165 | 0.0235 | 0.0184 | 1.46 |
| Po a | 0.9031 | 0.0615 | 0.9935 | 0.0150 | 0.0171 | 0.0223 | 0.0181 | 1.43 |
| Po a | 0.3114 | 0.4021 | 0.4024 | 0.0165 | 0.0172 | 0.0296 | 0.0211 | 1.67 |
| Po a | 0.1053 | 0.0516 | 0.4440 | 0.0153 | 0.0160 | 0.0248 | 0.0187 | 1.48 |
| Po a | 0.2017 | 0.5310 | 0.5977 | 0.0114 | 0.0203 | 0.0703 | 0.0340 | 2.69 |
| Po a | 0.9614 | 0.2682 | 0.5736 | 0.0158 | 0.0184 | 0.0373 | 0.0238 | 1.88 |
| Po a | 0.1193 | 0.0539 | 0.7094 | 0.0149 | 0.0195 | 0.0255 | 0.0200 | 1.58 |
| Po a | 0.3192 | 0.3861 | 0.7533 | 0.0151 | 0.0166 | 0.0222 | 0.0180 | 1.42 |
| Po a | 0.9987 | 0.2349 | 0.2367 | 0.0122 | 0.0173 | 0.0189 | 0.0161 | 1.27 |
| Po a | 0.4883 | 0.2290 | 0.2474 | 0.0131 | 0.0177 | 0.0213 | 0.0174 | 1.37 |
| Po a | 0.0720 | 0.3980 | 0.9957 | 0.0162 | 0.0184 | 0.0322 | 0.0222 | 1.76 |
| Po a | 0.2378 | 0.2247 | 0.9849 | 0.0164 | 0.0199 | 0.0297 | 0.0220 | 1.74 |
| Po a | 0.4079 | 0.5621 | 0.9915 | 0.0142 | 0.0156 | 0.0314 | 0.0204 | 1.61 |
| Po a | 0.5719 | 0.3916 | 0.9903 | 0.0142 | 0.0159 | 0.0373 | 0.0225 | 1.77 |
| Po a | 0.9526 | 0.7435 | 0.4198 | 0.0134 | 0.0148 | 0.0173 | 0.0152 | 1.20 |
| Po a | 0.8590 | 0.4300 | 0.4035 | 0.0165 | 0.0194 | 0.0511 | 0.0290 | 2.29 |
| Po a | 0.7321 | 0.8561 | 0.5834 | 0.0139 | 0.0173 | 0.0224 | 0.0179 | 1.41 |
| Po a | 0.6597 | 0.5644 | 0.5901 | 0.0154 | 0.0206 | 0.0396 | 0.0252 | 1.99 |
| Po a | 0.8229 | 0.3999 | 0.7478 | 0.0114 | 0.0149 | 0.0190 | 0.0151 | 1.19 |
| Po a | 0.0017 | 0.7341 | 0.7134 | 0.0141 | 0.0170 | 0.0240 | 0.0183 | 1.45 |
| Po a | 0.6636 | 0.5689 | 0.2331 | 0.0113 | 0.0139 | 0.0174 | 0.0142 | 1.12 |
| Po a | 0.1647 | 0.5792 | 0.2406 | 0.0128 | 0.0152 | 0.0276 | 0.0185 | 1.46 |
| Po a | 0.7406 | 0.7310 | 0.9924 | 0.0139 | 0.0157 | 0.0225 | 0.0174 | 1.37 |
| Po a | 0.9050 | 0.5666 | 0.9915 | 0.0141 | 0.0161 | 0.0215 | 0.0172 | 1.36 |

| T (K) | Mean U of V | Mean U of Sr | Mean U of Po |
| --- | --- | --- | --- |
| 0 | 0.0025 | 0.0025 | 0.0016 |
| 100 | 0.0077 | 0.0070 | 0.0068 |
| 200 | 0.0144 | 0.0133 | 0.0133 |
| 300 | 0.0213 | 0.0197 | 0.0198 |
| 400 | 0.0283 | 0.0262 | 0.0264 |
| 600 | 0.0422 | 0.0392 | 0.0396 |
| 900 | 0.0633 | 0.0588 | 0.0593 |

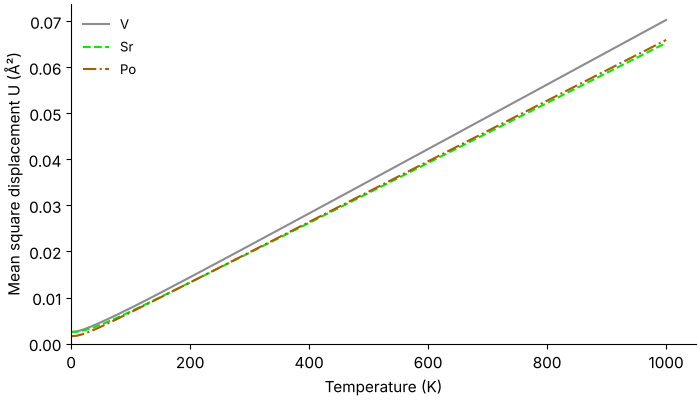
The harmonic mean square displacement along one direction in S40, averaged over directions and over each element's atoms. What remains at 0 K is zero-point motion.

#### The strongest X-ray line, worked through

For 0 0 5, d = 3.0361 Å, so 2θ = 29.39° and sin θ/λ = 0.1647 per Å. Each element's sum is over its atoms in the calculated cell of 60, and holds their phases and thermal factors.

| Element | f (electrons) | Sum, real part | Imaginary part |
| --- | --- | --- | --- |
| V | 18.16 | 8.568 | −2.834 |
| Sr | 31.52 | 9.369 | −2.986 |
| Po | 73.83 | 18.458 | −3.097 |

Adding f times each sum gives |F| = 1851.8 electrons. The line's strength is |F|² times the number of equivalent reflections, 2, times the Lorentz and polarisation factor (1 + cos²2θ)/(sin²θ·cos θ) = 28.3.

#### Lines

From 2θ = 3.1° to 70°, 326 distinct reflections reach 1% of the strongest for X-rays. These are the 150 strongest. Reflections that overlap are listed apart.

| h k l | d (Å) | 2θ (°) | Equivalents | X-ray F (electrons) | X-ray strength (strongest = 100) |
| --- | --- | --- | --- | --- | --- |
| 0 0 1 | 15.1805 | 5.82 | 2 | 60.4 | 2.9 |
| 0 1 0 | 13.5825 | 6.50 | 2 | 94.4 | 5.7 |
| 1 −1 0 | 8.9181 | 9.91 | 2 | 109.7 | 3.3 |
| 0 0 2 | 7.5903 | 11.65 | 2 | 387.6 | 29.7 |
| 0 0 3 | 5.0602 | 17.51 | 2 | 533.1 | 24.5 |
| −2 1 1 | 4.5427 | 19.53 | 2 | 231.2 | 3.7 |
| 2 −1 1 | 4.5312 | 19.58 | 2 | 266.3 | 4.9 |
| 0 3 1 | 4.3209 | 20.54 | 2 | 233.3 | 3.4 |
| −2 1 2 | 4.0371 | 22.00 | 2 | 260.7 | 3.6 |
| −1 3 2 | 3.9625 | 22.42 | 2 | 312.1 | 5.0 |
| 0 3 −2 | 3.9142 | 22.70 | 2 | 311.4 | 4.9 |
| 0 0 4 | 3.7951 | 23.42 | 2 | 1271.7 | 76.2 |
| 2 −3 1 | 3.7435 | 23.75 | 2 | 255.0 | 3.0 |
| 0 1 −4 | 3.6694 | 24.24 | 2 | 324.9 | 4.6 |
| 1 0 −4 | 3.5103 | 25.35 | 2 | 297.2 | 3.5 |
| −1 1 4 | 3.4911 | 25.49 | 2 | 296.8 | 3.5 |
| −2 1 3 | 3.4725 | 25.63 | 2 | 1280.2 | 63.9 |
| 2 −1 3 | 3.4573 | 25.75 | 2 | 1304.0 | 65.7 |
| 1 −3 3 | 3.4529 | 25.78 | 2 | 280.4 | 3.0 |
| 2 −3 2 | 3.4461 | 25.83 | 2 | 335.0 | 4.3 |
| 0 3 −3 | 3.3995 | 26.19 | 2 | 1362.4 | 69.2 |
| 0 3 3 | 3.3492 | 26.59 | 2 | 1397.7 | 70.5 |
| 0 2 −4 | 3.3343 | 26.71 | 2 | 282.4 | 2.9 |
| 2 2 0 | 3.3125 | 26.89 | 2 | 1112.1 | 43.6 |
| 2 2 −1 | 3.2459 | 27.46 | 2 | 1233.1 | 51.3 |
| 2 −4 0 | 3.2458 | 27.46 | 2 | 1050.7 | 37.2 |
| 2 2 1 | 3.2269 | 27.62 | 2 | 1504.3 | 75.3 |
| 2 −4 1 | 3.1791 | 28.04 | 2 | 1259.9 | 51.2 |
| −2 4 1 | 3.1691 | 28.14 | 2 | 1413.3 | 63.9 |
| 3 −1 0 | 3.1555 | 28.26 | 2 | 313.9 | 3.1 |
| 0 4 −2 | 3.1171 | 28.61 | 2 | 294.4 | 2.7 |
| −3 1 1 | 3.0933 | 28.84 | 2 | 425.0 | 5.5 |
| 2 2 −2 | 3.0518 | 29.24 | 2 | 1519.8 | 68.1 |
| 0 0 5 | 3.0361 | 29.39 | 2 | 1851.8 | 100.0 |
| 2 2 2 | 3.0205 | 29.55 | 2 | 1469.1 | 62.2 |
| 2 −4 2 | 2.9928 | 29.83 | 2 | 1537.9 | 66.8 |
| −2 4 2 | 2.9761 | 30.00 | 2 | 1546.3 | 66.7 |
| 0 1 −5 | 2.9725 | 30.04 | 2 | 362.3 | 3.7 |
| −2 1 4 | 2.9724 | 30.04 | 2 | 898.8 | 22.5 |
| 2 −1 4 | 2.9596 | 30.17 | 2 | 1018.5 | 28.6 |
| 0 1 5 | 2.9536 | 30.24 | 2 | 325.8 | 2.9 |
| 0 3 −4 | 2.9302 | 30.48 | 2 | 760.5 | 15.6 |
| −3 2 2 | 2.9049 | 30.75 | 2 | 351.1 | 3.3 |
| 0 3 4 | 2.8872 | 30.95 | 2 | 1031.2 | 27.8 |
| 1 0 −5 | 2.8859 | 30.96 | 2 | 378.8 | 3.7 |
| −1 1 5 | 2.8734 | 31.10 | 2 | 361.0 | 3.4 |
| 2 2 −3 | 2.7895 | 32.06 | 2 | 1231.9 | 36.7 |
| 0 2 −5 | 2.7874 | 32.09 | 2 | 396.2 | 3.8 |
| 2 2 3 | 2.7538 | 32.49 | 2 | 1112.4 | 29.1 |
| 2 −4 3 | 2.7417 | 32.63 | 2 | 1244.5 | 36.1 |
| −2 4 3 | 2.7225 | 32.87 | 2 | 1132.0 | 29.4 |
| 3 −4 0 | 2.7137 | 32.98 | 2 | 344.2 | 2.7 |
| 3 −4 1 | 2.6731 | 33.50 | 2 | 412.0 | 3.7 |
| −2 1 5 | 2.5640 | 34.97 | 2 | 733.2 | 10.8 |
| 2 −1 5 | 2.5537 | 35.11 | 2 | 567.5 | 6.4 |
| 0 3 −5 | 2.5393 | 35.32 | 2 | 619.1 | 7.5 |
| 0 0 6 | 2.5301 | 35.45 | 2 | 451.2 | 4.0 |
| 2 2 −4 | 2.5132 | 35.70 | 2 | 379.2 | 2.8 |
| 0 3 5 | 2.5043 | 35.83 | 2 | 453.6 | 3.9 |
| 3 −4 3 | 2.3952 | 37.52 | 2 | 394.9 | 2.7 |
| 4 −2 0 | 2.3771 | 37.82 | 2 | 2388.0 | 96.2 |
| −4 2 1 | 2.3501 | 38.27 | 2 | 531.8 | 4.6 |
| 2 3 −4 | 2.2642 | 39.78 | 2 | 472.8 | 3.4 |
| 0 6 0 | 2.2637 | 39.79 | 2 | 2401.8 | 87.0 |
| 0 6 −1 | 2.2439 | 40.15 | 2 | 592.0 | 5.2 |
| −3 4 4 | 2.2036 | 40.92 | 2 | 639.5 | 5.8 |
| 0 0 7 | 2.1686 | 41.61 | 2 | 1423.1 | 27.6 |
| −4 2 3 | 2.1552 | 41.88 | 2 | 513.5 | 3.5 |
| 3 2 −4 | 2.0884 | 43.29 | 2 | 474.7 | 2.8 |
| 2 3 −5 | 2.0699 | 43.70 | 2 | 570.3 | 4.0 |
| 2 2 −6 | 2.0244 | 44.73 | 2 | 1544.4 | 27.7 |
| −3 4 5 | 2.0196 | 44.84 | 2 | 590.1 | 4.0 |
| −4 2 4 | 2.0186 | 44.87 | 2 | 1134.4 | 14.8 |
| 4 −2 4 | 2.0106 | 45.05 | 2 | 1296.8 | 19.2 |
| 2 −4 6 | 2.0030 | 45.23 | 2 | 1566.1 | 27.7 |
| 2 −6 4 | 2.0003 | 45.30 | 2 | 509.0 | 2.9 |
| 2 2 6 | 1.9972 | 45.37 | 2 | 1651.5 | 30.6 |
| −2 4 6 | 1.9880 | 45.59 | 2 | 1591.9 | 28.2 |
| −2 1 7 | 1.9764 | 45.88 | 2 | 646.8 | 4.6 |
| 2 −1 7 | 1.9698 | 46.04 | 2 | 738.6 | 5.9 |
| 0 3 −7 | 1.9674 | 46.10 | 2 | 812.5 | 7.2 |
| 4 1 −3 | 1.9650 | 46.16 | 2 | 1019.1 | 11.2 |
| 0 6 −4 | 1.9571 | 46.36 | 2 | 1117.4 | 13.4 |
| 4 1 3 | 1.9497 | 46.54 | 2 | 1054.3 | 11.8 |
| 0 3 7 | 1.9445 | 46.67 | 2 | 773.3 | 6.3 |
| 4 −5 3 | 1.9316 | 47.00 | 2 | 947.6 | 9.3 |
| 0 6 4 | 1.9314 | 47.01 | 2 | 1241.2 | 16.0 |
| −4 5 3 | 1.9275 | 47.11 | 2 | 852.8 | 7.5 |
| 2 5 −3 | 1.9186 | 47.34 | 2 | 964.5 | 9.5 |
| 2 5 3 | 1.8978 | 47.89 | 2 | 969.5 | 9.3 |
| 0 0 8 | 1.8976 | 47.90 | 2 | 625.5 | 3.9 |
| 2 −7 3 | 1.8899 | 48.11 | 2 | 881.3 | 7.6 |
| −4 2 5 | 1.8757 | 48.49 | 2 | 1281.4 | 15.9 |
| −2 7 3 | 1.8749 | 48.52 | 2 | 834.6 | 6.7 |
| 4 −2 5 | 1.8677 | 48.72 | 2 | 1173.4 | 13.2 |
| 4 1 4 | 1.8439 | 49.39 | 2 | 804.4 | 6.0 |
| 4 −5 4 | 1.8312 | 49.75 | 2 | 560.5 | 2.9 |
| 0 6 −5 | 1.8280 | 49.84 | 2 | 1275.2 | 14.8 |
| −4 5 4 | 1.8265 | 49.89 | 2 | 544.3 | 2.7 |
| 0 6 5 | 1.8019 | 50.62 | 2 | 1111.1 | 10.8 |
| 2 5 4 | 1.7989 | 50.71 | 2 | 892.9 | 7.0 |
| −2 7 4 | 1.7801 | 51.28 | 2 | 789.7 | 5.3 |
| 2 −7 5 | 1.6954 | 54.05 | 2 | 648.0 | 3.2 |
| 4 4 0 | 1.6563 | 55.43 | 2 | 1825.0 | 23.7 |
| 2 −4 8 | 1.6437 | 55.89 | 2 | 708.9 | 3.5 |
| 2 2 8 | 1.6367 | 56.15 | 2 | 751.7 | 3.9 |
| −2 4 8 | 1.6327 | 56.30 | 2 | 630.3 | 2.7 |
| 4 −8 0 | 1.6229 | 56.67 | 2 | 1802.2 | 22.0 |
| 4 −8 1 | 1.6150 | 56.97 | 2 | 649.5 | 2.8 |
| −4 2 7 | 1.6056 | 57.34 | 2 | 831.0 | 4.6 |
| 4 −2 7 | 1.5986 | 57.61 | 2 | 1067.5 | 7.4 |
| −2 1 9 | 1.5919 | 57.88 | 2 | 950.6 | 5.8 |
| 0 3 −9 | 1.5884 | 58.02 | 2 | 762.7 | 3.7 |
| 2 −1 9 | 1.5874 | 58.06 | 2 | 1008.6 | 6.5 |
| 0 6 −7 | 1.5779 | 58.44 | 2 | 814.5 | 4.2 |
| 0 3 9 | 1.5729 | 58.65 | 2 | 928.6 | 5.4 |
| 0 6 7 | 1.5544 | 59.41 | 2 | 1099.1 | 7.4 |
| 4 4 −4 | 1.5259 | 60.64 | 2 | 985.2 | 5.6 |
| 2 2 −9 | 1.5117 | 61.27 | 2 | 740.2 | 3.1 |
| 4 4 4 | 1.5102 | 61.33 | 2 | 962.8 | 5.3 |
| 4 1 7 | 1.5086 | 61.41 | 2 | 730.5 | 3.0 |
| 4 −5 7 | 1.5061 | 61.52 | 2 | 771.3 | 3.4 |
| −4 5 7 | 1.5016 | 61.73 | 2 | 753.0 | 3.2 |
| 6 0 1 | 1.4967 | 61.95 | 2 | 724.1 | 2.9 |
| 4 −8 4 | 1.4964 | 61.96 | 2 | 1078.7 | 6.5 |
| −2 4 9 | 1.4920 | 62.17 | 2 | 814.4 | 3.7 |
| −4 8 4 | 1.4880 | 62.35 | 2 | 1173.5 | 7.5 |
| −4 2 8 | 1.4862 | 62.44 | 2 | 802.0 | 3.5 |
| 6 0 −2 | 1.4792 | 62.77 | 2 | 1157.9 | 7.2 |
| 6 0 2 | 1.4740 | 63.01 | 2 | 1205.8 | 7.8 |
| 4 4 −5 | 1.4626 | 63.56 | 2 | 1007.3 | 5.3 |
| 6 −6 2 | 1.4589 | 63.74 | 2 | 1237.9 | 8.0 |
| −6 6 2 | 1.4584 | 63.76 | 2 | 1298.3 | 8.8 |
| 6 0 −3 | 1.4465 | 64.35 | 2 | 895.3 | 4.1 |
| 4 4 5 | 1.4455 | 64.40 | 2 | 917.0 | 4.3 |
| 2 8 1 | 1.4383 | 64.76 | 2 | 873.9 | 3.8 |
| 4 −8 5 | 1.4359 | 64.89 | 2 | 957.7 | 4.6 |
| −4 8 5 | 1.4267 | 65.36 | 2 | 803.0 | 3.2 |
| 6 −6 3 | 1.4264 | 65.37 | 2 | 875.8 | 3.8 |
| −6 6 3 | 1.4258 | 65.40 | 2 | 805.0 | 3.2 |
| 2 8 −2 | 1.4255 | 65.42 | 2 | 1002.5 | 5.0 |
| −2 10 1 | 1.4220 | 65.60 | 2 | 867.3 | 3.7 |
| 2 8 2 | 1.4173 | 65.85 | 2 | 1139.2 | 6.3 |
| 2 −10 2 | 1.4086 | 66.30 | 2 | 1221.4 | 7.1 |
| −2 10 2 | 1.4020 | 66.65 | 2 | 1116.4 | 5.9 |
| 2 8 −3 | 1.3970 | 66.92 | 2 | 994.7 | 4.6 |
| 2 2 −10 | 1.3874 | 67.45 | 2 | 770.5 | 2.7 |
| 2 −10 3 | 1.3808 | 67.82 | 2 | 872.6 | 3.5 |
| 2 −4 10 | 1.3792 | 67.91 | 2 | 887.9 | 3.6 |
| 2 2 10 | 1.3728 | 68.27 | 2 | 818.1 | 3.0 |

### Limits

As a test, six supercells were drawn from the harmonic phonons' own distribution of displacements, with zero-point motion. This is the rms force that the harmonic constants miss in them, as a share of the whole, at the first of 100, 300 and 600 K where it passes 40%. A large share need not shift an element's mean frequency much.

| T (K) | All atoms of S40 | V | Sr | Po |
| --- | --- | --- | --- | --- |
| 300 | 47% | 61% | 31% | 36% |

Texture, absorption, anomalous scattering and diffuse scattering are left out. The peaks' angles have no error bar, since PET-MAD's relaxed structure is too far from DFT's for their lines to be compared. No thermal expansion could be calculated for S40, so its cell is the static one, and a warm sample's lines would shift. For these phonons DFT's structure of S40 was relaxed afresh in PET-MAD, which changed it by −0.7% in volume and up to 0.84 Å in an atom's place. Only the thermal motion and expansion come from the result, which can differ from the search's structure too. With the force constants interpolated between the supercell's own wave vectors, S40 has imaginary modes down to 0.19i THz, which are left out of any sum that meets them. At q = (0, 1/2, 0) in the conventional cell's reciprocal axes, interpolation gives 0.19i THz, and a supercell that holds that wave vector gives 0.37 THz. So that mode is an artefact of the interpolation. In S40 47% of the rms force at 300 K isn't harmonic, so its values at that temperature and above are rough. No separate long-range electric term is added to the phonons, so the splitting of longitudinal from transverse optical modes is missing at Γ and rough near it. No neutron scattering length is tabulated for Po in pymatgen, so there is no neutron pattern.

## Local structure and the atoms' vibrations of polymorph S40

The potential here is PET-MAD (pet-mad-s v1.6.0), an open one that learned r²SCAN and covers these elements. It has no spin–orbit coupling, and no bar covers that. Po is given a mass of 208.98, and the heat and damage of radioactive decay are left out.

Total scattering and X-ray absorption fine structure see distances between atoms, blurred by vibration. Neighbours tend to move together, so the blur is less than their separate motions would give. For two atoms joined by the unit vector d, the mean square relative displacement is σ² = d·U₁·d + d·U₂·d − 2⟨(d·u₁)(d·u₂)⟩, where U is an atom's own mean square displacement and the last term is summed over all the phonons with their phases.

### Polymorph S40

The phonons are PET-MAD's, from a supercell of 240 atoms and a mesh of 8×6×6 wave vectors. Distances are those of its static structure, with no thermal expansion.

#### Near contacts

Each row is a set of contacts that symmetry makes equal, in the first shell of its two elements. Two elements are listed if their shortest distance is within 1.25 times the larger of their nearest-neighbour distances. A shell ends at the widest gap in their distances that begins within 1.35 times the shortest. σ² is in Å². The last column is the share of the two atoms' separate motion at 300 K that their moving together removes.

| Pair | Length (Å) | In the primitive cell | σ² at 20 K | σ² at 100 K | σ² at 200 K | σ² at 300 K | σ² at 450 K | σ² at 600 K | Correlation |
| --- | --- | --- | --- | --- | --- | --- | --- | --- | --- |
| V–V | 2.209 | 1 | 0.0026 | 0.0033 | 0.0049 | 0.0067 | 0.0096 | 0.0126 | 87% |
| V–V | 2.221 | 1 | 0.0026 | 0.0030 | 0.0042 | 0.0057 | 0.0081 | 0.0106 | 89% |
| V–V | 2.301 | 1 | 0.0027 | 0.0037 | 0.0056 | 0.0078 | 0.0112 | 0.0147 | 82% |
| V–V | 2.315 | 1 | 0.0029 | 0.0044 | 0.0069 | 0.0097 | 0.0141 | 0.0186 | 80% |
| V–V | 2.365 | 1 | 0.0028 | 0.0037 | 0.0056 | 0.0078 | 0.0113 | 0.0149 | 76% |
| V–V | 2.478 | 1 | 0.0038 | 0.0054 | 0.0087 | 0.0125 | 0.0183 | 0.0242 | 66% |
| V–V | 2.507 | 1 | 0.0035 | 0.0048 | 0.0076 | 0.0108 | 0.0158 | 0.0209 | 63% |
| V–V | 2.546 | 1 | 0.0037 | 0.0052 | 0.0085 | 0.0121 | 0.0177 | 0.0235 | 59% |
| V–V | 2.624 | 1 | 0.0098 | 0.0284 | 0.0546 | 0.0812 | 0.1214 | 0.1616 | −21% |
| V–V | 2.667 | 1 | 0.0050 | 0.0110 | 0.0200 | 0.0294 | 0.0436 | 0.0580 | 12% |
| V–V | 2.804 | 1 | 0.0043 | 0.0085 | 0.0151 | 0.0220 | 0.0326 | 0.0432 | 32% |
| V–V | 2.840 | 1 | 0.0036 | 0.0052 | 0.0084 | 0.0119 | 0.0175 | 0.0231 | 71% |
| V–V | 2.847 | 1 | 0.0039 | 0.0059 | 0.0098 | 0.0141 | 0.0207 | 0.0274 | 61% |
| V–V | 2.867 | 1 | 0.0042 | 0.0091 | 0.0164 | 0.0239 | 0.0355 | 0.0471 | 39% |
| V–V | 2.909 | 1 | 0.0034 | 0.0045 | 0.0071 | 0.0101 | 0.0147 | 0.0193 | 54% |
| V–V | 2.935 | 1 | 0.0032 | 0.0043 | 0.0067 | 0.0095 | 0.0138 | 0.0182 | 62% |
| Sr–V | 4.030 | 1 | 0.0041 | 0.0070 | 0.0122 | 0.0178 | 0.0264 | 0.0351 | 39% |
| Sr–V | 4.077 | 1 | 0.0046 | 0.0083 | 0.0149 | 0.0219 | 0.0325 | 0.0431 | 33% |
| Sr–V | 4.080 | 1 | 0.0044 | 0.0081 | 0.0145 | 0.0212 | 0.0314 | 0.0417 | 33% |
| Sr–V | 4.154 | 1 | 0.0048 | 0.0097 | 0.0176 | 0.0260 | 0.0386 | 0.0513 | 29% |
| Sr–V | 4.167 | 1 | 0.0046 | 0.0088 | 0.0158 | 0.0232 | 0.0345 | 0.0458 | 26% |
| Sr–V | 4.179 | 1 | 0.0048 | 0.0097 | 0.0178 | 0.0261 | 0.0389 | 0.0517 | 29% |
| Sr–V | 4.194 | 1 | 0.0044 | 0.0087 | 0.0157 | 0.0231 | 0.0343 | 0.0455 | 29% |
| Sr–V | 4.225 | 1 | 0.0046 | 0.0088 | 0.0158 | 0.0233 | 0.0345 | 0.0459 | 31% |
| Sr–V | 4.250 | 1 | 0.0047 | 0.0098 | 0.0179 | 0.0263 | 0.0391 | 0.0520 | 26% |
| Sr–V | 4.293 | 1 | 0.0046 | 0.0094 | 0.0171 | 0.0252 | 0.0375 | 0.0498 | 26% |
| Sr–V | 4.312 | 1 | 0.0051 | 0.0110 | 0.0204 | 0.0301 | 0.0448 | 0.0595 | 20% |
| Sr–V | 4.376 | 1 | 0.0047 | 0.0100 | 0.0184 | 0.0270 | 0.0402 | 0.0534 | 20% |
| Sr–V | 4.377 | 1 | 0.0050 | 0.0112 | 0.0207 | 0.0305 | 0.0454 | 0.0603 | 20% |
| Sr–V | 4.408 | 1 | 0.0049 | 0.0106 | 0.0196 | 0.0289 | 0.0430 | 0.0571 | 25% |
| Sr–V | 4.408 | 1 | 0.0050 | 0.0111 | 0.0205 | 0.0303 | 0.0451 | 0.0600 | 19% |
| Sr–V | 4.448 | 1 | 0.0054 | 0.0119 | 0.0222 | 0.0328 | 0.0488 | 0.0649 | 29% |
| Sr–V | 4.464 | 1 | 0.0051 | 0.0099 | 0.0182 | 0.0267 | 0.0398 | 0.0529 | 28% |
| Sr–V | 4.483 | 1 | 0.0053 | 0.0124 | 0.0232 | 0.0343 | 0.0510 | 0.0679 | 23% |
| Sr–V | 4.491 | 1 | 0.0053 | 0.0132 | 0.0248 | 0.0367 | 0.0547 | 0.0728 | 16% |
| Sr–V | 4.598 | 1 | 0.0053 | 0.0123 | 0.0229 | 0.0338 | 0.0504 | 0.0671 | 4% |
| Sr–V | 4.626 | 1 | 0.0051 | 0.0114 | 0.0212 | 0.0313 | 0.0466 | 0.0620 | 17% |
| Sr–V | 4.729 | 1 | 0.0043 | 0.0086 | 0.0157 | 0.0230 | 0.0342 | 0.0454 | 35% |
| V–Po | 2.573 | 1 | 0.0017 | 0.0019 | 0.0027 | 0.0037 | 0.0053 | 0.0069 | 89% |
| V–Po | 2.592 | 1 | 0.0017 | 0.0020 | 0.0028 | 0.0038 | 0.0054 | 0.0071 | 91% |
| V–Po | 2.645 | 1 | 0.0017 | 0.0019 | 0.0027 | 0.0037 | 0.0054 | 0.0070 | 86% |
| V–Po | 2.684 | 1 | 0.0019 | 0.0023 | 0.0033 | 0.0046 | 0.0066 | 0.0087 | 86% |
| V–Po | 2.701 | 1 | 0.0020 | 0.0024 | 0.0036 | 0.0050 | 0.0073 | 0.0096 | 87% |
| V–Po | 2.702 | 1 | 0.0020 | 0.0025 | 0.0038 | 0.0054 | 0.0078 | 0.0103 | 81% |
| V–Po | 2.708 | 1 | 0.0022 | 0.0029 | 0.0045 | 0.0063 | 0.0092 | 0.0122 | 92% |
| V–Po | 2.708 | 1 | 0.0020 | 0.0024 | 0.0036 | 0.0050 | 0.0073 | 0.0096 | 86% |
| V–Po | 2.712 | 1 | 0.0021 | 0.0028 | 0.0044 | 0.0062 | 0.0090 | 0.0118 | 84% |
| V–Po | 2.715 | 1 | 0.0020 | 0.0025 | 0.0039 | 0.0054 | 0.0079 | 0.0104 | 86% |
| V–Po | 2.715 | 1 | 0.0020 | 0.0025 | 0.0039 | 0.0054 | 0.0079 | 0.0104 | 85% |
| V–Po | 2.719 | 1 | 0.0021 | 0.0030 | 0.0048 | 0.0068 | 0.0099 | 0.0131 | 78% |
| V–Po | 2.721 | 1 | 0.0018 | 0.0023 | 0.0035 | 0.0049 | 0.0070 | 0.0092 | 84% |
| V–Po | 2.731 | 1 | 0.0021 | 0.0027 | 0.0041 | 0.0057 | 0.0083 | 0.0109 | 85% |
| V–Po | 2.731 | 1 | 0.0021 | 0.0027 | 0.0042 | 0.0060 | 0.0087 | 0.0115 | 84% |
| V–Po | 2.732 | 1 | 0.0022 | 0.0029 | 0.0045 | 0.0064 | 0.0093 | 0.0122 | 74% |
| V–Po | 2.733 | 1 | 0.0021 | 0.0026 | 0.0039 | 0.0055 | 0.0079 | 0.0104 | 82% |
| V–Po | 2.734 | 1 | 0.0021 | 0.0026 | 0.0039 | 0.0055 | 0.0080 | 0.0105 | 84% |
| V–Po | 2.734 | 1 | 0.0020 | 0.0026 | 0.0040 | 0.0057 | 0.0082 | 0.0109 | 85% |
| V–Po | 2.735 | 1 | 0.0021 | 0.0026 | 0.0041 | 0.0057 | 0.0083 | 0.0109 | 84% |
| V–Po | 2.735 | 1 | 0.0021 | 0.0026 | 0.0040 | 0.0056 | 0.0081 | 0.0107 | 84% |
| V–Po | 2.742 | 1 | 0.0023 | 0.0029 | 0.0045 | 0.0064 | 0.0093 | 0.0123 | 84% |
| V–Po | 2.743 | 1 | 0.0021 | 0.0028 | 0.0043 | 0.0060 | 0.0088 | 0.0116 | 88% |
| V–Po | 2.752 | 1 | 0.0021 | 0.0029 | 0.0045 | 0.0064 | 0.0093 | 0.0123 | 82% |
| V–Po | 2.763 | 1 | 0.0024 | 0.0036 | 0.0059 | 0.0085 | 0.0125 | 0.0165 | 74% |
| V–Po | 2.764 | 1 | 0.0021 | 0.0028 | 0.0044 | 0.0061 | 0.0089 | 0.0118 | 72% |
| V–Po | 2.766 | 1 | 0.0025 | 0.0035 | 0.0058 | 0.0083 | 0.0122 | 0.0161 | 80% |
| V–Po | 2.769 | 1 | 0.0026 | 0.0038 | 0.0063 | 0.0091 | 0.0133 | 0.0176 | 73% |
| V–Po | 2.773 | 1 | 0.0022 | 0.0030 | 0.0047 | 0.0067 | 0.0097 | 0.0129 | 71% |
| V–Po | 2.778 | 1 | 0.0022 | 0.0029 | 0.0046 | 0.0065 | 0.0095 | 0.0126 | 70% |
| V–Po | 2.781 | 1 | 0.0024 | 0.0033 | 0.0053 | 0.0075 | 0.0110 | 0.0145 | 87% |
| V–Po | 2.794 | 1 | 0.0027 | 0.0047 | 0.0080 | 0.0116 | 0.0172 | 0.0228 | 88% |
| V–Po | 2.800 | 1 | 0.0023 | 0.0032 | 0.0051 | 0.0072 | 0.0105 | 0.0139 | 77% |
| V–Po | 2.821 | 1 | 0.0025 | 0.0033 | 0.0053 | 0.0075 | 0.0110 | 0.0145 | 78% |
| V–Po | 2.837 | 1 | 0.0027 | 0.0041 | 0.0068 | 0.0099 | 0.0145 | 0.0192 | 72% |
| V–Po | 2.839 | 1 | 0.0028 | 0.0040 | 0.0067 | 0.0096 | 0.0142 | 0.0188 | 71% |
| V–Po | 2.842 | 1 | 0.0028 | 0.0045 | 0.0076 | 0.0110 | 0.0163 | 0.0215 | 82% |
| V–Po | 2.844 | 1 | 0.0024 | 0.0034 | 0.0056 | 0.0080 | 0.0117 | 0.0155 | 78% |
| V–Po | 2.895 | 1 | 0.0038 | 0.0074 | 0.0134 | 0.0197 | 0.0293 | 0.0390 | 50% |
| V–Po | 2.895 | 1 | 0.0027 | 0.0043 | 0.0074 | 0.0107 | 0.0158 | 0.0209 | 68% |
| V–Po | 2.917 | 1 | 0.0030 | 0.0046 | 0.0078 | 0.0113 | 0.0167 | 0.0221 | 74% |
| V–Po | 2.924 | 1 | 0.0031 | 0.0047 | 0.0080 | 0.0116 | 0.0172 | 0.0228 | 75% |
| V–Po | 2.931 | 1 | 0.0032 | 0.0056 | 0.0099 | 0.0145 | 0.0214 | 0.0285 | 59% |
| V–Po | 2.939 | 1 | 0.0053 | 0.0139 | 0.0264 | 0.0392 | 0.0585 | 0.0779 | 22% |
| V–Po | 2.967 | 1 | 0.0028 | 0.0046 | 0.0079 | 0.0115 | 0.0170 | 0.0225 | 59% |
| V–Po | 2.976 | 1 | 0.0033 | 0.0052 | 0.0091 | 0.0133 | 0.0196 | 0.0261 | 76% |
| V–Po | 3.012 | 1 | 0.0048 | 0.0117 | 0.0220 | 0.0327 | 0.0487 | 0.0649 | 26% |
| V–Po | 3.012 | 1 | 0.0032 | 0.0054 | 0.0095 | 0.0139 | 0.0206 | 0.0273 | 57% |
| V–Po | 3.021 | 1 | 0.0033 | 0.0057 | 0.0101 | 0.0148 | 0.0220 | 0.0291 | 65% |
| V–Po | 3.041 | 1 | 0.0035 | 0.0070 | 0.0127 | 0.0187 | 0.0278 | 0.0369 | 49% |
| Sr–Po | 3.291 | 1 | 0.0023 | 0.0037 | 0.0065 | 0.0094 | 0.0140 | 0.0186 | 64% |
| Sr–Po | 3.348 | 1 | 0.0025 | 0.0041 | 0.0073 | 0.0107 | 0.0159 | 0.0211 | 63% |
| Sr–Po | 3.359 | 1 | 0.0026 | 0.0045 | 0.0080 | 0.0117 | 0.0174 | 0.0231 | 61% |
| Sr–Po | 3.363 | 1 | 0.0026 | 0.0043 | 0.0077 | 0.0112 | 0.0166 | 0.0221 | 62% |
| Sr–Po | 3.368 | 1 | 0.0026 | 0.0044 | 0.0079 | 0.0116 | 0.0173 | 0.0229 | 65% |
| Sr–Po | 3.374 | 1 | 0.0029 | 0.0052 | 0.0094 | 0.0139 | 0.0206 | 0.0274 | 63% |
| Sr–Po | 3.379 | 1 | 0.0028 | 0.0048 | 0.0087 | 0.0128 | 0.0191 | 0.0254 | 63% |
| Sr–Po | 3.382 | 1 | 0.0028 | 0.0049 | 0.0089 | 0.0131 | 0.0194 | 0.0258 | 62% |
| Sr–Po | 3.385 | 1 | 0.0030 | 0.0054 | 0.0098 | 0.0144 | 0.0214 | 0.0285 | 67% |
| Sr–Po | 3.387 | 1 | 0.0029 | 0.0052 | 0.0095 | 0.0139 | 0.0207 | 0.0275 | 57% |
| Sr–Po | 3.387 | 1 | 0.0029 | 0.0052 | 0.0094 | 0.0139 | 0.0206 | 0.0274 | 58% |
| Sr–Po | 3.396 | 1 | 0.0029 | 0.0054 | 0.0099 | 0.0146 | 0.0217 | 0.0289 | 62% |
| Sr–Po | 3.396 | 1 | 0.0028 | 0.0049 | 0.0089 | 0.0131 | 0.0195 | 0.0259 | 57% |
| Sr–Po | 3.398 | 1 | 0.0028 | 0.0050 | 0.0090 | 0.0133 | 0.0198 | 0.0263 | 64% |
| Sr–Po | 3.406 | 1 | 0.0028 | 0.0050 | 0.0090 | 0.0133 | 0.0197 | 0.0262 | 57% |
| Sr–Po | 3.407 | 1 | 0.0030 | 0.0054 | 0.0098 | 0.0144 | 0.0214 | 0.0285 | 61% |
| Sr–Po | 3.414 | 1 | 0.0029 | 0.0052 | 0.0095 | 0.0139 | 0.0207 | 0.0275 | 59% |
| Sr–Po | 3.427 | 1 | 0.0031 | 0.0057 | 0.0105 | 0.0155 | 0.0230 | 0.0306 | 60% |
| Sr–Po | 3.429 | 1 | 0.0031 | 0.0058 | 0.0107 | 0.0157 | 0.0234 | 0.0311 | 58% |
| Sr–Po | 3.437 | 1 | 0.0030 | 0.0060 | 0.0110 | 0.0163 | 0.0242 | 0.0322 | 55% |
| Sr–Po | 3.440 | 1 | 0.0030 | 0.0057 | 0.0104 | 0.0153 | 0.0228 | 0.0303 | 60% |
| Sr–Po | 3.445 | 1 | 0.0029 | 0.0053 | 0.0096 | 0.0141 | 0.0210 | 0.0280 | 55% |
| Sr–Po | 3.446 | 1 | 0.0033 | 0.0065 | 0.0121 | 0.0178 | 0.0265 | 0.0353 | 61% |
| Sr–Po | 3.447 | 1 | 0.0028 | 0.0053 | 0.0097 | 0.0143 | 0.0213 | 0.0283 | 61% |
| Sr–Po | 3.448 | 1 | 0.0029 | 0.0055 | 0.0101 | 0.0149 | 0.0222 | 0.0296 | 56% |
| Sr–Po | 3.449 | 1 | 0.0032 | 0.0063 | 0.0116 | 0.0171 | 0.0255 | 0.0339 | 51% |
| Sr–Po | 3.451 | 1 | 0.0030 | 0.0055 | 0.0100 | 0.0147 | 0.0219 | 0.0291 | 54% |
| Sr–Po | 3.455 | 1 | 0.0030 | 0.0057 | 0.0104 | 0.0154 | 0.0229 | 0.0305 | 48% |
| Sr–Po | 3.456 | 1 | 0.0030 | 0.0055 | 0.0100 | 0.0148 | 0.0220 | 0.0292 | 52% |
| Sr–Po | 3.459 | 1 | 0.0033 | 0.0064 | 0.0118 | 0.0174 | 0.0259 | 0.0345 | 58% |
| Sr–Po | 3.461 | 1 | 0.0034 | 0.0069 | 0.0128 | 0.0190 | 0.0283 | 0.0376 | 47% |
| Sr–Po | 3.461 | 1 | 0.0033 | 0.0063 | 0.0117 | 0.0173 | 0.0257 | 0.0342 | 47% |
| Sr–Po | 3.467 | 1 | 0.0031 | 0.0059 | 0.0109 | 0.0162 | 0.0241 | 0.0320 | 49% |
| Sr–Po | 3.468 | 1 | 0.0029 | 0.0055 | 0.0100 | 0.0148 | 0.0220 | 0.0292 | 55% |
| Sr–Po | 3.476 | 1 | 0.0033 | 0.0065 | 0.0120 | 0.0178 | 0.0265 | 0.0353 | 49% |
| Sr–Po | 3.482 | 1 | 0.0033 | 0.0063 | 0.0116 | 0.0171 | 0.0254 | 0.0338 | 53% |
| Sr–Po | 3.488 | 1 | 0.0031 | 0.0062 | 0.0114 | 0.0168 | 0.0250 | 0.0332 | 49% |
| Sr–Po | 3.511 | 1 | 0.0032 | 0.0062 | 0.0115 | 0.0170 | 0.0254 | 0.0338 | 44% |
| Sr–Po | 3.515 | 1 | 0.0036 | 0.0074 | 0.0138 | 0.0204 | 0.0304 | 0.0404 | 44% |
| Sr–Po | 3.519 | 1 | 0.0032 | 0.0067 | 0.0124 | 0.0183 | 0.0273 | 0.0363 | 52% |
| Sr–Po | 3.529 | 1 | 0.0035 | 0.0072 | 0.0134 | 0.0198 | 0.0295 | 0.0393 | 47% |
| Sr–Po | 3.532 | 1 | 0.0034 | 0.0073 | 0.0136 | 0.0201 | 0.0300 | 0.0399 | 50% |
| Sr–Po | 3.535 | 1 | 0.0038 | 0.0084 | 0.0158 | 0.0234 | 0.0349 | 0.0464 | 44% |
| Sr–Po | 3.535 | 1 | 0.0034 | 0.0070 | 0.0131 | 0.0194 | 0.0289 | 0.0385 | 48% |
| Sr–Po | 3.536 | 1 | 0.0033 | 0.0067 | 0.0124 | 0.0183 | 0.0272 | 0.0362 | 56% |
| Sr–Po | 3.538 | 1 | 0.0036 | 0.0077 | 0.0144 | 0.0214 | 0.0319 | 0.0424 | 40% |
| Sr–Po | 3.539 | 1 | 0.0033 | 0.0067 | 0.0125 | 0.0184 | 0.0275 | 0.0365 | 47% |
| Sr–Po | 3.544 | 1 | 0.0032 | 0.0063 | 0.0117 | 0.0172 | 0.0257 | 0.0342 | 47% |
| Sr–Po | 3.550 | 1 | 0.0037 | 0.0078 | 0.0146 | 0.0217 | 0.0324 | 0.0431 | 47% |
| Sr–Po | 3.554 | 1 | 0.0032 | 0.0066 | 0.0123 | 0.0181 | 0.0270 | 0.0359 | 48% |
| Sr–Po | 3.554 | 1 | 0.0033 | 0.0067 | 0.0124 | 0.0184 | 0.0274 | 0.0364 | 47% |
| Sr–Po | 3.555 | 1 | 0.0033 | 0.0067 | 0.0125 | 0.0185 | 0.0276 | 0.0367 | 46% |
| Sr–Po | 3.560 | 1 | 0.0033 | 0.0069 | 0.0128 | 0.0189 | 0.0282 | 0.0376 | 50% |
| Sr–Po | 3.561 | 1 | 0.0033 | 0.0068 | 0.0126 | 0.0187 | 0.0278 | 0.0370 | 49% |
| Sr–Po | 3.564 | 1 | 0.0033 | 0.0069 | 0.0129 | 0.0190 | 0.0284 | 0.0377 | 51% |
| Sr–Po | 3.567 | 1 | 0.0036 | 0.0078 | 0.0146 | 0.0216 | 0.0323 | 0.0430 | 44% |
| Sr–Po | 3.569 | 1 | 0.0037 | 0.0080 | 0.0150 | 0.0222 | 0.0332 | 0.0442 | 37% |
| Sr–Po | 3.569 | 1 | 0.0033 | 0.0069 | 0.0129 | 0.0190 | 0.0284 | 0.0377 | 44% |
| Sr–Po | 3.571 | 1 | 0.0037 | 0.0082 | 0.0154 | 0.0229 | 0.0341 | 0.0454 | 45% |
| Sr–Po | 3.581 | 1 | 0.0034 | 0.0073 | 0.0137 | 0.0203 | 0.0303 | 0.0403 | 52% |
| Sr–Po | 3.584 | 1 | 0.0033 | 0.0067 | 0.0125 | 0.0185 | 0.0275 | 0.0366 | 44% |
| Sr–Po | 3.584 | 1 | 0.0033 | 0.0067 | 0.0125 | 0.0185 | 0.0276 | 0.0367 | 44% |
| Sr–Po | 3.586 | 1 | 0.0033 | 0.0067 | 0.0125 | 0.0184 | 0.0275 | 0.0365 | 40% |
| Sr–Po | 3.589 | 1 | 0.0034 | 0.0074 | 0.0138 | 0.0205 | 0.0305 | 0.0406 | 47% |
| Sr–Po | 3.591 | 1 | 0.0036 | 0.0077 | 0.0145 | 0.0215 | 0.0320 | 0.0426 | 36% |
| Sr–Po | 3.595 | 1 | 0.0035 | 0.0074 | 0.0139 | 0.0206 | 0.0307 | 0.0408 | 48% |
| Sr–Po | 3.598 | 1 | 0.0035 | 0.0077 | 0.0145 | 0.0215 | 0.0321 | 0.0428 | 44% |
| Sr–Po | 3.599 | 1 | 0.0038 | 0.0085 | 0.0160 | 0.0237 | 0.0354 | 0.0471 | 42% |
| Sr–Po | 3.600 | 1 | 0.0034 | 0.0073 | 0.0136 | 0.0201 | 0.0300 | 0.0399 | 47% |
| Sr–Po | 3.602 | 1 | 0.0033 | 0.0069 | 0.0128 | 0.0189 | 0.0281 | 0.0374 | 46% |
| Sr–Po | 3.607 | 1 | 0.0036 | 0.0077 | 0.0145 | 0.0214 | 0.0319 | 0.0425 | 47% |
| Sr–Po | 3.609 | 1 | 0.0034 | 0.0073 | 0.0137 | 0.0203 | 0.0303 | 0.0403 | 46% |
| Sr–Po | 3.612 | 1 | 0.0038 | 0.0089 | 0.0168 | 0.0249 | 0.0371 | 0.0494 | 29% |
| Sr–Po | 3.616 | 1 | 0.0035 | 0.0076 | 0.0143 | 0.0213 | 0.0317 | 0.0422 | 42% |
| Sr–Po | 3.618 | 1 | 0.0036 | 0.0078 | 0.0147 | 0.0218 | 0.0326 | 0.0433 | 40% |
| Sr–Po | 3.621 | 1 | 0.0033 | 0.0069 | 0.0128 | 0.0189 | 0.0282 | 0.0375 | 42% |
| Sr–Po | 3.632 | 1 | 0.0034 | 0.0074 | 0.0138 | 0.0204 | 0.0304 | 0.0404 | 41% |
| Sr–Po | 3.634 | 1 | 0.0038 | 0.0086 | 0.0163 | 0.0242 | 0.0361 | 0.0480 | 44% |
| Sr–Po | 3.640 | 1 | 0.0037 | 0.0083 | 0.0156 | 0.0232 | 0.0346 | 0.0460 | 45% |
| Sr–Po | 3.644 | 1 | 0.0039 | 0.0087 | 0.0165 | 0.0244 | 0.0364 | 0.0485 | 42% |
| Sr–Po | 3.645 | 1 | 0.0036 | 0.0078 | 0.0147 | 0.0217 | 0.0324 | 0.0431 | 41% |
| Sr–Po | 3.645 | 1 | 0.0037 | 0.0082 | 0.0154 | 0.0228 | 0.0340 | 0.0452 | 40% |
| Sr–Po | 3.645 | 1 | 0.0038 | 0.0089 | 0.0168 | 0.0249 | 0.0372 | 0.0495 | 39% |
| Sr–Po | 3.653 | 1 | 0.0037 | 0.0082 | 0.0154 | 0.0229 | 0.0341 | 0.0454 | 43% |
| Sr–Po | 3.654 | 1 | 0.0035 | 0.0075 | 0.0141 | 0.0208 | 0.0310 | 0.0413 | 33% |
| Sr–Po | 3.657 | 1 | 0.0038 | 0.0084 | 0.0158 | 0.0235 | 0.0350 | 0.0466 | 39% |
| Sr–Po | 3.662 | 1 | 0.0041 | 0.0094 | 0.0178 | 0.0265 | 0.0395 | 0.0526 | 38% |
| Sr–Po | 3.666 | 1 | 0.0038 | 0.0085 | 0.0160 | 0.0237 | 0.0354 | 0.0471 | 38% |
| Sr–Po | 3.669 | 1 | 0.0037 | 0.0083 | 0.0157 | 0.0232 | 0.0346 | 0.0461 | 41% |
| Sr–Po | 3.672 | 1 | 0.0039 | 0.0091 | 0.0172 | 0.0255 | 0.0381 | 0.0507 | 36% |
| Sr–Po | 3.680 | 1 | 0.0043 | 0.0111 | 0.0212 | 0.0316 | 0.0472 | 0.0628 | 18% |
| Sr–Po | 3.683 | 1 | 0.0039 | 0.0089 | 0.0169 | 0.0251 | 0.0375 | 0.0500 | 36% |
| Sr–Po | 3.688 | 1 | 0.0041 | 0.0096 | 0.0183 | 0.0272 | 0.0406 | 0.0541 | 36% |
| Sr–Po | 3.689 | 1 | 0.0040 | 0.0091 | 0.0172 | 0.0256 | 0.0382 | 0.0509 | 41% |
| Sr–Po | 3.708 | 1 | 0.0044 | 0.0109 | 0.0209 | 0.0310 | 0.0463 | 0.0617 | 31% |
| Sr–Po | 3.714 | 1 | 0.0042 | 0.0103 | 0.0196 | 0.0291 | 0.0435 | 0.0579 | 34% |
| Sr–Po | 3.721 | 1 | 0.0050 | 0.0137 | 0.0265 | 0.0394 | 0.0590 | 0.0785 | 16% |
| Sr–Po | 3.722 | 1 | 0.0043 | 0.0106 | 0.0203 | 0.0302 | 0.0451 | 0.0600 | 34% |
| Sr–Po | 3.722 | 1 | 0.0041 | 0.0097 | 0.0184 | 0.0273 | 0.0408 | 0.0543 | 35% |
| Sr–Po | 3.743 | 1 | 0.0041 | 0.0098 | 0.0187 | 0.0277 | 0.0414 | 0.0551 | 29% |
| Sr–Po | 3.748 | 1 | 0.0063 | 0.0193 | 0.0377 | 0.0563 | 0.0843 | 0.1123 | 0% |
| Sr–Po | 3.755 | 1 | 0.0044 | 0.0114 | 0.0219 | 0.0326 | 0.0487 | 0.0648 | 25% |
| Sr–Po | 3.766 | 1 | 0.0043 | 0.0106 | 0.0202 | 0.0300 | 0.0449 | 0.0597 | 33% |
| Sr–Po | 3.791 | 1 | 0.0057 | 0.0167 | 0.0325 | 0.0484 | 0.0725 | 0.0966 | 5% |
| Sr–Po | 3.805 | 1 | 0.0044 | 0.0111 | 0.0212 | 0.0315 | 0.0470 | 0.0626 | 26% |
| Sr–Po | 3.818 | 1 | 0.0044 | 0.0108 | 0.0206 | 0.0307 | 0.0458 | 0.0610 | 28% |
| Sr–Po | 3.845 | 1 | 0.0055 | 0.0162 | 0.0314 | 0.0469 | 0.0701 | 0.0934 | 7% |
| Sr–Po | 3.920 | 1 | 0.0060 | 0.0185 | 0.0361 | 0.0538 | 0.0806 | 0.1074 | −5% |

Where a shell is narrow, a measurement sees its thermal σ² and the static variance of its lengths added together. By kind, and split at any gap of over 0.2 Å, these are:

| Pair | Contacts in the primitive cell | Mean length (Å) | Static variance (Å²) | Thermal σ² at 20 K (Å²) | At 300 K | Range of lengths (Å) | Range of σ² at 300 K |
| --- | --- | --- | --- | --- | --- | --- | --- |
| V–V | 16 | 2.590 | 0.0620 | 0.0039 | 0.0172 | 2.209 to 2.935 | 0.0057 to 0.0812 |
| Sr–V | 22 | 4.335 | 0.0341 | 0.0048 | 0.0272 | 4.030 to 4.729 | 0.0178 to 0.0367 |
| V–Po | 50 | 2.794 | 0.0120 | 0.0025 | 0.0092 | 2.573 to 3.041 | 0.0037 to 0.0392 |
| Sr–Po | 108 | 3.559 | 0.0156 | 0.0035 | 0.0211 | 3.291 to 3.920 | 0.0094 to 0.0563 |

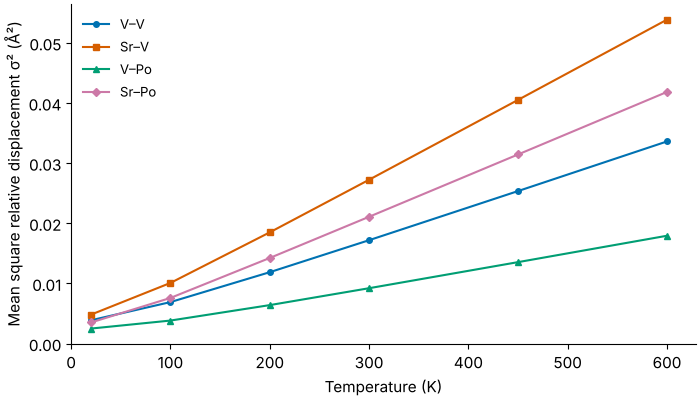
The mean σ² of each kind of near contact in S40. A stiff bond has a small value that rises slowly.

#### Pair distribution

Every pair within 13.5 Å adds a Gaussian of variance σ² at its distance. With ρᵢⱼ(r) the pairs of two elements per Å and per atom, each counted from both of its atoms, ρ the atoms per Å³ and w an element's weight, G(r) = Σ wᵢ·wⱼ·ρᵢⱼ(r)/(⟨w⟩²·r) − 4πr·ρ. Here ρ = 1/32.472. For X-rays w is taken as the atomic number. At 300 K, in 1/Å²:

| r (Å) | X-rays |
| --- | --- |
| 1.20 | −0.46 |
| 1.30 | −0.50 |
| 1.40 | −0.54 |
| 1.50 | −0.58 |
| 1.60 | −0.62 |
| 1.70 | −0.66 |
| 1.80 | −0.70 |
| 1.90 | −0.74 |
| 2.00 | −0.77 |
| 2.10 | −0.80 |
| 2.20 | −0.82 |
| 2.30 | −0.85 |
| 2.40 | −0.89 |
| 2.50 | −0.88 |
| 2.60 | −0.63 |
| 2.70 | −0.09 |
| 2.80 | −0.21 |
| 2.90 | −0.64 |
| 3.00 | −0.78 |
| 3.10 | −0.60 |
| 3.20 | 0.05 |
| 3.30 | 0.86 |
| 3.40 | 1.24 |
| 3.50 | 1.15 |
| 3.60 | 0.93 |
| 3.70 | 0.67 |
| 3.80 | 0.40 |
| 3.90 | 0.21 |
| 4.00 | 0.17 |
| 4.10 | 0.37 |
| 4.20 | 0.80 |
| 4.30 | 1.19 |
| 4.40 | 1.29 |
| 4.50 | 1.20 |
| 4.60 | 1.05 |
| 4.70 | 0.75 |
| 4.80 | 0.24 |
| 4.90 | −0.33 |
| 5.00 | −0.79 |
| 5.10 | −1.12 |
| 5.20 | −1.31 |
| 5.30 | −1.42 |
| 5.40 | −1.45 |
| 5.50 | −1.37 |
| 5.60 | −1.21 |
| 5.70 | −0.99 |
| 5.80 | −0.78 |
| 5.90 | −0.63 |
| 6.00 | −0.53 |
| 6.10 | −0.33 |
| 6.20 | 0.13 |
| 6.30 | 0.74 |
| 6.40 | 1.26 |
| 6.50 | 1.53 |
| 6.60 | 1.47 |
| 6.70 | 1.08 |
| 6.80 | 0.49 |
| 6.90 | −0.12 |
| 7.00 | −0.56 |
| 7.10 | −0.71 |
| 7.20 | −0.53 |
| 7.30 | −0.10 |
| 7.40 | 0.37 |
| 7.50 | 0.65 |
| 7.60 | 0.68 |
| 7.70 | 0.60 |
| 7.80 | 0.60 |
| 7.90 | 0.68 |
| 8.00 | 0.68 |

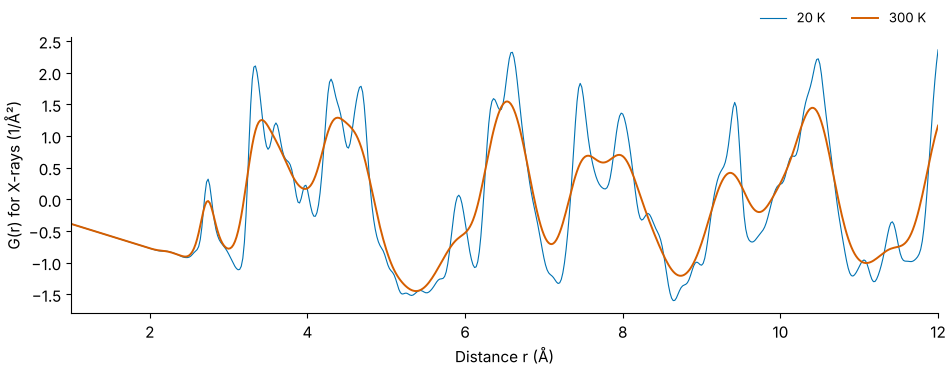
The reduced pair distribution function of S40 at 20 and 300 K, weighted for X-rays. The peaks' widths come from harmonic vibration alone, with no instrument's blur.

#### Kinetic energies and isotopes

An atom's kinetic energy K is half of its share of every mode's energy, and its mean force constant is its mass times its mean square angular frequency. K exceeds the classical 3kT/2 by an amount that, when hot, goes as the force constant over the mass, so among one element's sites the stiffest draws the heavy isotopes most. Modes too soft to count elsewhere are given their classical energy here. For a nominal isotope one unit heavier than the element's mean mass m, whether or not it has one, ln β = (K/kT − 3/2)/(m + 1), to first order in the mass. For the first site below at 300 K that is (40.859/25.852 − 1.5)/(50.94 + 1) = 1.55×10⁻³. Between two phases at equilibrium the difference of their 1000 ln β is the vibrational part of the fractionation, per thousand. In the heaviest elements the nucleus's size matters more.

| Element | Atoms | Nearest neighbour (Å) | K at 20 K (meV) | K at 300 K | K at 600 K | Force constant (N/m) | 1000 ln β at 300 K | At 600 K |
| --- | --- | --- | --- | --- | --- | --- | --- | --- |
| V | 1 | 2.478 | 14.729 | 40.859 | 78.609 | 85 | 1.55 | 0.39 |
| V | 1 | 2.365 | 14.669 | 40.930 | 78.647 | 89 | 1.60 | 0.41 |
| V | 1 | 2.221 | 17.350 | 41.640 | 79.009 | 118 | 2.13 | 0.54 |
| V | 1 | 2.209 | 18.108 | 41.944 | 79.167 | 131 | 2.36 | 0.60 |
| V | 1 | 2.301 | 18.645 | 42.050 | 79.220 | 135 | 2.44 | 0.62 |
| V | 1 | 2.301 | 20.349 | 42.626 | 79.517 | 159 | 2.87 | 0.73 |
| V | 1 | 2.507 | 20.657 | 42.718 | 79.562 | 163 | 2.93 | 0.75 |
| V | 1 | 2.221 | 18.697 | 42.295 | 79.350 | 146 | 2.62 | 0.67 |
| V | 1 | 2.315 | 18.910 | 42.095 | 79.242 | 137 | 2.47 | 0.63 |
| V | 1 | 2.315 | 19.084 | 42.169 | 79.280 | 140 | 2.53 | 0.64 |
| V | 1 | 2.209 | 18.721 | 42.110 | 79.251 | 138 | 2.48 | 0.63 |
| V | 1 | 2.365 | 18.228 | 41.943 | 79.165 | 131 | 2.36 | 0.60 |
| Sr | 1 | 3.387 | 8.989 | 39.506 | 77.921 | 51 | 0.32 | 0.08 |
| Sr | 1 | 3.382 | 7.952 | 39.352 | 77.844 | 40 | 0.25 | 0.06 |
| Sr | 1 | 3.363 | 8.111 | 39.376 | 77.856 | 42 | 0.26 | 0.07 |
| Sr | 1 | 3.387 | 8.890 | 39.487 | 77.912 | 49 | 0.31 | 0.08 |
| Sr | 1 | 3.379 | 7.916 | 39.351 | 77.843 | 40 | 0.25 | 0.06 |
| Sr | 1 | 3.374 | 8.079 | 39.363 | 77.850 | 41 | 0.26 | 0.06 |
| Sr | 1 | 3.407 | 8.023 | 39.361 | 77.848 | 41 | 0.25 | 0.06 |
| Sr | 1 | 3.427 | 7.879 | 39.335 | 77.835 | 39 | 0.24 | 0.06 |
| Sr | 1 | 3.291 | 8.892 | 39.536 | 77.936 | 53 | 0.33 | 0.08 |
| Sr | 1 | 3.396 | 8.611 | 39.459 | 77.898 | 48 | 0.30 | 0.07 |
| Sr | 1 | 3.348 | 9.112 | 39.535 | 77.936 | 53 | 0.33 | 0.08 |
| Sr | 1 | 3.396 | 8.573 | 39.443 | 77.889 | 46 | 0.29 | 0.07 |
| Po | 1 | 3.264 | 6.001 | 39.102 | 77.718 | 54 | not calculated | not calculated |
| Po | 1 | 3.264 | 6.109 | 39.116 | 77.725 | 56 | not calculated | not calculated |
| Po | 1 | 2.592 | 6.925 | 39.345 | 77.842 | 95 | not calculated | not calculated |
| Po | 1 | 2.708 | 7.130 | 39.371 | 77.855 | 99 | not calculated | not calculated |
| Po | 1 | 2.715 | 6.867 | 39.360 | 77.850 | 98 | not calculated | not calculated |
| Po | 1 | 2.734 | 7.196 | 39.344 | 77.841 | 95 | not calculated | not calculated |
| Po | 1 | 2.778 | 6.834 | 39.223 | 77.779 | 74 | not calculated | not calculated |
| Po | 1 | 3.257 | 5.651 | 39.062 | 77.698 | 47 | not calculated | not calculated |
| Po | 1 | 2.967 | 5.993 | 39.098 | 77.716 | 53 | not calculated | not calculated |
| Po | 1 | 2.895 | 6.643 | 39.194 | 77.764 | 69 | not calculated | not calculated |
| Po | 1 | 3.271 | 5.741 | 39.072 | 77.703 | 49 | not calculated | not calculated |
| Po | 1 | 3.289 | 5.990 | 39.098 | 77.716 | 53 | not calculated | not calculated |
| Po | 1 | 3.282 | 5.860 | 39.082 | 77.708 | 51 | not calculated | not calculated |
| Po | 1 | 3.282 | 5.884 | 39.085 | 77.710 | 51 | not calculated | not calculated |
| Po | 1 | 2.731 | 6.634 | 39.288 | 77.813 | 85 | not calculated | not calculated |
| Po | 1 | 2.684 | 7.070 | 39.349 | 77.844 | 96 | not calculated | not calculated |
| Po | 1 | 2.645 | 7.388 | 39.447 | 77.894 | 112 | not calculated | not calculated |
| Po | 1 | 2.573 | 6.403 | 39.265 | 77.802 | 82 | not calculated | not calculated |
| Po | 1 | 2.917 | 5.986 | 39.115 | 77.725 | 56 | not calculated | not calculated |
| Po | 1 | 2.719 | 6.197 | 39.152 | 77.744 | 62 | not calculated | not calculated |
| Po | 1 | 2.732 | 6.070 | 39.126 | 77.730 | 58 | not calculated | not calculated |
| Po | 1 | 2.763 | 6.170 | 39.141 | 77.738 | 60 | not calculated | not calculated |
| Po | 1 | 3.310 | 5.783 | 39.075 | 77.705 | 49 | not calculated | not calculated |
| Po | 1 | 3.271 | 5.705 | 39.068 | 77.701 | 48 | not calculated | not calculated |
| Po | 1 | 3.310 | 6.080 | 39.110 | 77.722 | 55 | not calculated | not calculated |
| Po | 1 | 3.290 | 6.071 | 39.109 | 77.722 | 55 | not calculated | not calculated |
| Po | 1 | 2.733 | 7.404 | 39.351 | 77.844 | 96 | not calculated | not calculated |
| Po | 1 | 2.735 | 7.028 | 39.348 | 77.843 | 95 | not calculated | not calculated |
| Po | 1 | 2.701 | 7.647 | 39.437 | 77.888 | 110 | not calculated | not calculated |
| Po | 1 | 2.708 | 7.315 | 39.416 | 77.878 | 107 | not calculated | not calculated |
| Po | 1 | 2.773 | 6.830 | 39.225 | 77.780 | 74 | not calculated | not calculated |
| Po | 1 | 2.769 | 6.135 | 39.136 | 77.735 | 60 | not calculated | not calculated |
| Po | 1 | 2.764 | 6.670 | 39.209 | 77.773 | 72 | not calculated | not calculated |
| Po | 1 | 2.721 | 6.535 | 39.218 | 77.777 | 73 | not calculated | not calculated |
| Po | 1 | 3.277 | 6.029 | 39.103 | 77.719 | 54 | not calculated | not calculated |
| Po | 1 | 3.277 | 6.056 | 39.108 | 77.721 | 55 | not calculated | not calculated |

### Limits

As a test, six supercells were drawn from the harmonic phonons' own distribution of displacements, with zero-point motion. This is the rms force that the harmonic constants miss in them, as a share of the whole, at the first of 100, 300 and 600 K where it passes 40%. A large share need not shift an element's mean frequency much.

| T (K) | All atoms of S40 | V | Sr | Po |
| --- | --- | --- | --- | --- |
| 300 | 47% | 61% | 31% | 36% |

The motion is harmonic, so the peaks are symmetric. These values have no error bar of their own. For these phonons DFT's structure of S40 was relaxed afresh in PET-MAD, which changed it by −0.7% in volume and up to 0.84 Å in an atom's place. The phonons are those of the result, which can differ from the search's structure too. With the force constants interpolated between the supercell's own wave vectors, S40 has imaginary modes down to 0.19i THz, which are left out of any sum that meets them. At q = (0, 1/2, 0) in the conventional cell's reciprocal axes, interpolation gives 0.19i THz, and a supercell that holds that wave vector gives 0.37 THz. So that mode is an artefact of the interpolation. The potential has no spins, so magnetic order, its heat capacity and its coupling to the lattice are left out. In S40 47% of the rms force at 300 K isn't harmonic, so its values at that temperature and above are rough. No separate long-range electric term is added to the phonons, so the splitting of longitudinal from transverse optical modes is missing at Γ and rough near it. The list of V–V contacts stops at a gap after 2.935 Å. The next, at 3.107 Å, is still a close one, so the count doesn't give the coordination number. No neutron scattering length is tabulated for Po in pymatgen, so no G(r) is given for neutrons.

